# Simulated properties of Si4SnPbO12, polymorph F2

The nominal charges in Si4SnPbO12 are Si +4, Sn +4, Pb +4 and O -2. A structure search gave the polymorphs and their orderings their names. “The learned potential” is the interatomic potential of that search. Our DFT code, like VASP, is a plane-wave DFT code. These logs supplement a report on the compound, whose other calculations supply the inputs that aren't derived here.

F2-1, one ordering of polymorph F2, as relaxed in r²SCAN+rVV10 with no U, in fractional coordinates:
P-1; a 7.421, b 7.430, c 9.490, α 102.8, β 110.5, γ 105.5
Si 2i 0.122 0.809 0.084
Si 2i 0.277 0.714 0.828
Si 2i 0.714 0.782 0.663
Si 2i 0.888 0.706 0.419
Sn 2i 0.612 0.987 0.376
Pb 2i 0.380 0.505 0.125
O 2i 0.415 0.418 0.322
O 2i 0.890 0.148 0.553
O 2i 0.448 0.653 0.956
O 2i 0.315 0.768 0.209
O 2i 0.551 0.859 0.544
O 2i 0.695 0.752 0.298
O 2i 0.870 0.744 0.588
O 2i 0.839 0.959 0.838
O 2i 0.131 0.761 0.912
O 2i 0.148 0.523 0.663
O 2i 0.606 0.097 0.204
O 2i 0.093 0.339 0.933
Si has 4 O at 1.60–1.67 Å; Sn has 6 O at 1.97–2.15 Å; Pb has 6 O at 2.06–2.28 Å.
By those neighbours, the Si polyhedra share corners with one another and form chains; the Sn polyhedra share edges with one another and form isolated groups; the Pb polyhedra share edges with one another and form isolated groups. All the bonds between cations and anions together form a three-dimensional network.

F2-2, an ordering of polymorph F2, as relaxed in r²SCAN+rVV10 with no U, in fractional coordinates:
C2; a 9.792, b 8.972, c 5.341, α 90.0, β 109.5, γ 90.0
Si 4c 0.697 0.580 0.480
Si 4c 0.702 0.416 0.986
Sn 2b 0.000 0.386 0.500
Pb 2a 0.000 0.618 0.000
O 4c 0.160 0.743 0.934
O 4c 0.144 0.250 0.436
O 4c 0.881 0.427 0.107
O 4c 0.877 0.565 0.586
O 4c 0.360 0.484 0.792
O 4c 0.355 0.507 0.289
Si has 4 O at 1.60–1.67 Å; Sn has 6 O at 1.98–2.15 Å; Pb has 6 O at 2.05–2.25 Å.
By those neighbours, the Si polyhedra share corners with one another and form chains; no two Sn share an anion; no two Pb share an anion. All the bonds between cations and anions together form a three-dimensional network.

A calculation below may use another cell or other axes, or relax the structure again.

## Charges and bonding of Si4SnPbO12 in polymorph F2

Values are for ordering F2-1 (P-1) alone. It stands for 93% of this polymorph's weight at 300 K, which includes any orderings that have no DFT of their own.

Bader's analysis divides space at the surfaces across which the electron density has no gradient, so that each nucleus has a basin. The basins were found in the density of all electrons, rebuilt from the projector-augmented waves, with the weights of Yu and Trinkle in critic2. The smooth valence density was then added up in them, since a grid can't resolve the cusps at the nuclei.

The cell has 36 atoms, and these vectors in Å, which fix the axes x, y and z and all fractional coordinates: a₁ = (7.4212, -0.0011, 0.0081); a₂ = (-1.9888, 7.1586, -0.0057); a₃ = (-3.3255, -3.1056, 8.3280). The density is that of r²SCAN+rVV10 in VASP at 600 eV, on a 3×3×2 mesh of k-points, and is tabulated on a grid of 108×108×144 points.

```
       N       E                     dE             d eps       ncg     rms          rms(c)
DAV:   1    -0.456578234352E+03   -0.45658E+03   -0.73035E+00  5872   0.332E+01    0.651E+00
DAV:   2    -0.456447242272E+03    0.13099E+00   -0.89850E-01  6080   0.157E+01    0.430E+00
DAV:   3    -0.456440644466E+03    0.65978E-02   -0.38521E-01  6080   0.824E+00    0.158E+00
DAV:   4    -0.456434442458E+03    0.62020E-02   -0.82370E-02  6080   0.387E+00    0.918E-01
DAV:   5    -0.456436009371E+03   -0.15669E-02   -0.74531E-03  6080   0.154E+00    0.394E-01
DAV:   6    -0.456435003537E+03    0.10058E-02   -0.25972E-03  5792   0.859E-01    0.192E-01
DAV:   7    -0.456435012031E+03   -0.84935E-05   -0.70993E-04  5808   0.201E-01    0.906E-02
DAV:   8    -0.456434997664E+03    0.14367E-04   -0.94519E-05  4016   0.163E-01    0.306E-02
DAV:   9    -0.456435002146E+03   -0.44821E-05   -0.59436E-05  3152   0.606E-02
   1 F= -.45643500E+03 E0= -.45643500E+03  d E =-.578321-111
```

This is critic2's table, with the atoms in order of atomic number. Volumes are in bohr³, each of 0.14818 Å³. The last column has the valence electrons in each basin, and the columns cp, ncp and mult, which label the sites, aren't used. Nor are Pop and Lap, the sums of the whole density and its Laplacian, which the cusps spoil.

```
* Integrated atomic properties
# Integrable properties 1 to 4
# Id   cp   ncp   Name  Z   mult     Volume            Pop             Lap          electrons
  1    1    1      O    8   --   1.08855918E+02  9.37629099E+00  1.59300729E+00  7.37152432E+00
  2    2    2      O    8   --   1.10193978E+02  9.48714797E+00 -1.62158815E+00  7.47324593E+00
  3    3    3      O    8   --   9.48330087E+01  9.33515123E+00  3.13329825E-01  7.35496312E+00
  4    4    4      O    8   --   9.23177559E+01  9.54081302E+00  7.91995330E-01  7.40101979E+00
  5    5    5      O    8   --   9.31018575E+01  9.44546143E+00  1.16846694E+00  7.46019691E+00
  6    6    6      O    8   --   9.44677744E+01  9.47270426E+00 -5.98787156E-01  7.41873679E+00
  7    7    7      O    8   --   1.08570733E+02  9.63386885E+00  1.18858685E+00  7.63137060E+00
  8    8    8      O    8   --   1.07858378E+02  9.63381347E+00  2.47538198E-01  7.62733665E+00
  9    9    9      O    8   --   1.10268198E+02  9.67722691E+00  1.45799444E+00  7.63187645E+00
  10   10   10     O    8   --   1.09014185E+02  9.62391165E+00  9.12404467E-01  7.62959209E+00
  11   11   11     O    8   --   1.12728696E+02  9.47335282E+00 -8.69276240E-01  7.48076810E+00
  12   12   12     O    8   --   1.10820479E+02  9.36362181E+00  6.96277502E-01  7.37515045E+00
  13   13   11     O    8   --   1.12728696E+02  9.47335282E+00 -8.69276240E-01  7.48076810E+00
  14   14   12     O    8   --   1.10820479E+02  9.36362181E+00  6.96277503E-01  7.37515045E+00
  15   15   5      O    8   --   9.31018575E+01  9.44546143E+00  1.16846694E+00  7.46019691E+00
  16   16   6      O    8   --   9.44677744E+01  9.47270426E+00 -5.98787156E-01  7.41873679E+00
  17   17   3      O    8   --   9.48330087E+01  9.33515123E+00  3.13329825E-01  7.35496312E+00
  18   18   4      O    8   --   9.23177559E+01  9.54081302E+00  7.91995330E-01  7.40101979E+00
  19   19   9      O    8   --   1.10268198E+02  9.67722691E+00  1.45799444E+00  7.63187645E+00
  20   20   10     O    8   --   1.09014185E+02  9.62391165E+00  9.12404466E-01  7.62959209E+00
  21   21   7      O    8   --   1.08570733E+02  9.63386885E+00  1.18858685E+00  7.63137060E+00
  22   22   8      O    8   --   1.07858378E+02  9.63381347E+00  2.47538198E-01  7.62733665E+00
  23   23   1      O    8   --   1.08855918E+02  9.37629099E+00  1.59300729E+00  7.37152432E+00
  24   24   2      O    8   --   1.10193978E+02  9.48714797E+00 -1.62158815E+00  7.47324593E+00
  25   25   13     Si   14  --   1.96445895E+01  1.07183595E+01 -1.39242200E+00  7.61735512E-01
  26   26   14     Si   14  --   1.96149390E+01  1.09327900E+01  6.14433515E-01  7.57566925E-01
  27   27   15     Si   14  --   1.96574186E+01  1.05187746E+01 -1.26906436E+00  7.62390171E-01
  28   28   16     Si   14  --   1.95080416E+01  1.07389184E+01 -5.59604636E-01  7.55946389E-01
  29   29   16     Si   14  --   1.95080416E+01  1.07389184E+01 -5.59604636E-01  7.55946389E-01
  30   30   15     Si   14  --   1.96574186E+01  1.05187746E+01 -1.26906436E+00  7.62390171E-01
  31   31   14     Si   14  --   1.96149390E+01  1.09327900E+01  6.14433515E-01  7.57566925E-01
  32   32   13     Si   14  --   1.96445895E+01  1.07183595E+01 -1.39242200E+00  7.61735512E-01
  33   33   17     Sn   50  --   6.75427440E+01  4.57468561E+01 -5.60459199E-01  1.13542563E+01
  34   34   17     Sn   50  --   6.75427440E+01  4.57468561E+01 -5.60459199E-01  1.13542563E+01
  35   35   18     Pb   82  --   9.41566266E+01  7.72792869E+01 -2.11283263E+00  1.37523253E+01
  36   36   18     Pb   82  --   9.41566266E+01  7.72792869E+01 -2.11283263E+00  1.37523253E+01
------------------------------------------------------------------------------------------------
  Sum                            2.98631064E+03  5.59996700E+02 -1.18722809E-11  2.36000004E+02
```

critic2 took 5.1 s, reading the grids included, with 16 threads (AMD EPYC).

The basins hold 236.000 of the cell's 236 valence electrons, and fill 442.53 of its 442.53 Å³. An atom's charge is the valence count that the calculation gives it, less the electrons N in its basin. Its radius is that of a sphere of the basin's volume.

| Site | Atoms | Fractional position | Valence | N | Charge (e) | Volume (Å³) | Radius (Å) |
| --- | --- | --- | --- | --- | --- | --- | --- |
| Si1 | 2 | 0.122 0.809 0.084 | 4 | 0.762 | +3.238 | 2.91 | 0.89 |
| Si2 | 2 | 0.277 0.714 0.828 | 4 | 0.758 | +3.242 | 2.91 | 0.89 |
| Si3 | 2 | 0.714 0.782 0.663 | 4 | 0.762 | +3.238 | 2.91 | 0.89 |
| Si4 | 2 | 0.888 0.706 0.419 | 4 | 0.756 | +3.244 | 2.89 | 0.88 |
| Sn | 2 | 0.612 0.987 0.376 | 14 | 11.354 | +2.646 | 10.01 | 1.34 |
| Pb | 2 | 0.380 0.505 0.125 | 16 | 13.752 | +2.248 | 13.95 | 1.49 |
| O1 | 2 | 0.415 0.418 0.322 | 6 | 7.372 | -1.372 | 16.13 | 1.57 |
| O2 | 2 | 0.890 0.148 0.553 | 6 | 7.473 | -1.473 | 16.33 | 1.57 |
| O3 | 2 | 0.448 0.653 0.956 | 6 | 7.355 | -1.355 | 14.05 | 1.50 |
| O4 | 2 | 0.315 0.768 0.209 | 6 | 7.401 | -1.401 | 13.68 | 1.48 |
| O5 | 2 | 0.551 0.859 0.544 | 6 | 7.460 | -1.460 | 13.80 | 1.49 |
| O6 | 2 | 0.695 0.752 0.298 | 6 | 7.419 | -1.419 | 14.00 | 1.50 |
| O7 | 2 | 0.870 0.744 0.588 | 6 | 7.631 | -1.631 | 16.09 | 1.57 |
| O8 | 2 | 0.839 0.959 0.838 | 6 | 7.627 | -1.627 | 15.98 | 1.56 |
| O9 | 2 | 0.131 0.761 0.912 | 6 | 7.632 | -1.632 | 16.34 | 1.57 |
| O10 | 2 | 0.147 0.523 0.663 | 6 | 7.630 | -1.630 | 16.15 | 1.57 |
| O11 | 2 | 0.606 0.097 0.204 | 6 | 7.481 | -1.481 | 16.70 | 1.59 |
| O12 | 2 | 0.093 0.339 0.933 | 6 | 7.375 | -1.375 | 16.42 | 1.58 |

For an error bar the charges were found again in r²SCAN with lighter settings: 500 eV, a 2×2×2 mesh, a grid of 90×90×120 points and no rVV10.

```
* Integrated atomic properties
# Integrable properties 1 to 4
# Id   cp   ncp   Name  Z   mult     Volume            Pop             Lap          electrons
  1    1    1      O    8   --   1.08798719E+02  9.32175171E+00 -3.27198324E+00  7.36869567E+00
  2    2    2      O    8   --   1.10038199E+02  9.49251580E+00 -2.70728862E+00  7.46983090E+00
  3    3    3      O    8   --   9.47146886E+01  9.31496016E+00  1.07974936E+00  7.35271639E+00
  4    4    4      O    8   --   9.21798737E+01  9.49265192E+00  1.29725577E+00  7.39860673E+00
  5    5    5      O    8   --   9.30078956E+01  9.42110480E+00 -3.07776582E+00  7.45795641E+00
  6    6    6      O    8   --   9.43634783E+01  9.42813030E+00 -9.37985859E-02  7.41641808E+00
  7    7    7      O    8   --   1.08462311E+02  9.61496283E+00 -1.51488459E+00  7.62664914E+00
  8    8    8      O    8   --   1.07746888E+02  9.59314064E+00 -7.92580475E-02  7.62235801E+00
  9    9    9      O    8   --   1.10129924E+02  9.59385167E+00 -8.21472236E-01  7.62734410E+00
  10   10   10     O    8   --   1.08842220E+02  9.62469234E+00 -4.17354958E-01  7.62455900E+00
  11   11   11     O    8   --   1.12694249E+02  9.44813314E+00  2.81747388E+00  7.47806148E+00
  12   12   12     O    8   --   1.10713805E+02  9.33099198E+00  1.91028527E-01  7.37195198E+00
  13   13   11     O    8   --   1.12694249E+02  9.44813314E+00  2.81747388E+00  7.47806148E+00
  14   14   12     O    8   --   1.10713805E+02  9.33099198E+00  1.91028527E-01  7.37195198E+00
  15   15   5      O    8   --   9.30078956E+01  9.42110480E+00 -3.07776582E+00  7.45795641E+00
  16   16   6      O    8   --   9.43634783E+01  9.42813030E+00 -9.37985858E-02  7.41641808E+00
  17   17   3      O    8   --   9.47146886E+01  9.31496016E+00  1.07974936E+00  7.35271639E+00
  18   18   4      O    8   --   9.21798737E+01  9.49265192E+00  1.29725577E+00  7.39860673E+00
  19   19   9      O    8   --   1.10129924E+02  9.59385167E+00 -8.21472236E-01  7.62734410E+00
  20   20   10     O    8   --   1.08842220E+02  9.62469234E+00 -4.17354958E-01  7.62455900E+00
  21   21   7      O    8   --   1.08462311E+02  9.61496283E+00 -1.51488459E+00  7.62664914E+00
  22   22   8      O    8   --   1.07746888E+02  9.59314064E+00 -7.92580475E-02  7.62235801E+00
  23   23   1      O    8   --   1.08798719E+02  9.32175171E+00 -3.27198324E+00  7.36869567E+00
  24   24   2      O    8   --   1.10038199E+02  9.49251580E+00 -2.70728862E+00  7.46983090E+00
  25   25   13     Si   14  --   1.99020936E+01  1.19587430E+01  2.17822683E-01  7.71478772E-01
  26   26   14     Si   14  --   1.98616366E+01  1.05436585E+01  7.51782456E-01  7.66950676E-01
  27   27   15     Si   14  --   1.99038842E+01  1.04046932E+01  7.60670429E-01  7.71897941E-01
  28   28   16     Si   14  --   1.97632372E+01  1.04428430E+01  2.39827630E+00  7.65503419E-01
  29   29   16     Si   14  --   1.97632372E+01  1.04428430E+01  2.39827630E+00  7.65503419E-01
  30   30   15     Si   14  --   1.99038842E+01  1.04046932E+01  7.60670429E-01  7.71897941E-01
  31   31   14     Si   14  --   1.98616366E+01  1.05436585E+01  7.51782456E-01  7.66950676E-01
  32   32   13     Si   14  --   1.99020936E+01  1.19587430E+01  2.17822683E-01  7.71478772E-01
  33   33   17     Sn   50  --   6.77308994E+01  4.81373547E+01  6.98589024E-01  1.13558013E+01
  34   34   17     Sn   50  --   6.77308994E+01  4.81373547E+01  6.98589024E-01  1.13558013E+01
  35   35   18     Pb   82  --   9.43013187E+01  7.53975338E+01  1.77115766E+00  1.37532202E+01
  36   36   18     Pb   82  --   9.43013187E+01  7.53975338E+01  1.77115766E+00  1.37532202E+01
------------------------------------------------------------------------------------------------
  Sum                            2.98631064E+03  5.61123427E+02  5.34772227E-12  2.36000000E+02
```

critic2 took 3.8 s, reading the grids included, with 16 threads (Intel(R) Xeon(R) Processor).

Then they were found with those settings in the hybrid HSE06.

```
       N       E                     dE             d eps       ncg     rms          rms(c)
DAV:   1    -0.320366930484E+03   -0.32037E+03   -0.52345E+00  3142   0.415E+01    0.279E+00
DAV:   2    -0.320495207200E+03   -0.12828E+00   -0.16048E+00  4010   0.119E+01    0.299E+00
DAV:   3    -0.320462173717E+03    0.33033E-01   -0.12503E-01  3370   0.639E+00    0.233E+00
DAV:   4    -0.320450675113E+03    0.11499E-01   -0.64370E-02  3424   0.355E+00    0.194E+00
DAV:   5    -0.320448608223E+03    0.20669E-02   -0.32165E-02  3186   0.201E+00    0.157E+00
DAV:   6    -0.320447832960E+03    0.77526E-03   -0.10644E-02  1982   0.119E+00    0.121E+00
DAV:   7    -0.320447208687E+03    0.62427E-03   -0.25870E-03  1564   0.727E-01    0.945E-01
DAV:   8    -0.320446890205E+03    0.31848E-03   -0.10506E-03  1222   0.611E-01    0.721E-01
DAV:   9    -0.320446749865E+03    0.14034E-03   -0.74035E-04  1154   0.508E-01    0.553E-01
DAV:  10    -0.320446699017E+03    0.50848E-04   -0.61494E-04  1140   0.537E-01    0.421E-01
DAV:  11    -0.320446701408E+03   -0.23906E-05   -0.60595E-04  1128   0.455E-01    0.326E-01
DAV:  12    -0.320446727194E+03   -0.25787E-04   -0.53051E-04  1104   0.503E-01    0.251E-01
DAV:  13    -0.320446763391E+03   -0.36196E-04   -0.48784E-04  1090   0.418E-01    0.197E-01
DAV:  14    -0.320446801996E+03   -0.38605E-04   -0.43279E-04  1086   0.455E-01
   1 F= -.32044680E+03 E0= -.32044680E+03  d E =-.330595E-32
```

```
* Integrated atomic properties
# Integrable properties 1 to 4
# Id   cp   ncp   Name  Z   mult     Volume            Pop             Lap          electrons
  1    1    1      O    8   --   1.09167879E+02  9.32538079E+00 -2.92771238E+00  7.37216973E+00
  2    2    2      O    8   --   1.10056176E+02  9.49111941E+00 -2.39244042E+00  7.46855197E+00
  3    3    3      O    8   --   9.52083064E+01  9.32425595E+00  9.92265757E-01  7.36200889E+00
  4    4    4      O    8   --   9.24742720E+01  9.49710911E+00  9.98947244E-01  7.40309203E+00
  5    5    5      O    8   --   9.30347140E+01  9.42110416E+00 -2.88496329E+00  7.45791653E+00
  6    6    6      O    8   --   9.45832329E+01  9.43255127E+00  9.19078137E-02  7.42074049E+00
  7    7    7      O    8   --   1.08365855E+02  9.60756275E+00 -1.57728037E+00  7.61958833E+00
  8    8    8      O    8   --   1.07666815E+02  9.58643606E+00 -2.71745614E-02  7.61596287E+00
  9    9    9      O    8   --   1.10057485E+02  9.58699878E+00 -9.58242148E-01  7.62084549E+00
  10   10   10     O    8   --   1.08753326E+02  9.61718909E+00 -4.34445191E-01  7.61742612E+00
  11   11   11     O    8   --   1.12704980E+02  9.44648049E+00  2.55153539E+00  7.47655069E+00
  12   12   12     O    8   --   1.11095578E+02  9.33476302E+00  3.24910590E-03  7.37560898E+00
  13   13   11     O    8   --   1.12705231E+02  9.44647532E+00  2.54900494E+00  7.47655917E+00
  14   14   12     O    8   --   1.11095543E+02  9.33476240E+00  3.31066785E-03  7.37560850E+00
  15   15   5      O    8   --   9.30346367E+01  9.42110613E+00 -2.88625309E+00  7.45791559E+00
  16   16   6      O    8   --   9.45834177E+01  9.43254612E+00  9.29623715E-02  7.42074750E+00
  17   17   3      O    8   --   9.52083130E+01  9.32425690E+00  9.92251011E-01  7.36200907E+00
  18   18   4      O    8   --   9.24744468E+01  9.49710471E+00  9.98881946E-01  7.40309929E+00
  19   19   9      O    8   --   1.10057484E+02  9.58699996E+00 -9.58261536E-01  7.62084634E+00
  20   20   10     O    8   --   1.08753411E+02  9.61718864E+00 -4.34445010E-01  7.61742624E+00
  21   21   7      O    8   --   1.08365839E+02  9.60756402E+00 -1.57728078E+00  7.61958814E+00
  22   22   8      O    8   --   1.07666836E+02  9.58643701E+00 -2.71627062E-02  7.61596308E+00
  23   23   1      O    8   --   1.09167878E+02  9.32538103E+00 -2.92774733E+00  7.37216953E+00
  24   24   2      O    8   --   1.10056389E+02  9.49111492E+00 -2.39255246E+00  7.46856227E+00
  25   25   13     Si   14  --   2.01196711E+01  1.19748795E+01  4.06875336E-01  7.86946016E-01
  26   26   14     Si   14  --   2.00883369E+01  1.05600554E+01  7.49433097E-01  7.82704773E-01
  27   27   15     Si   14  --   2.01261658E+01  1.04209638E+01  7.90290908E-01  7.87528732E-01
  28   28   16     Si   14  --   1.99848148E+01  1.04592364E+01  2.43512988E+00  7.81251228E-01
  29   29   16     Si   14  --   1.99848274E+01  1.04592378E+01  2.43514690E+00  7.81251867E-01
  30   30   15     Si   14  --   2.01261570E+01  1.04209622E+01  7.90291466E-01  7.87528341E-01
  31   31   14     Si   14  --   2.00883166E+01  1.05600534E+01  7.49440150E-01  7.82703380E-01
  32   32   13     Si   14  --   2.01196626E+01  1.19748786E+01  4.06865070E-01  7.86945800E-01
  33   33   17     Sn   50  --   6.74298186E+01  4.81262019E+01  6.48542552E-01  1.13444552E+01
  34   34   17     Sn   50  --   6.74279678E+01  4.81258723E+01  6.48894244E-01  1.13443974E+01
  35   35   18     Pb   82  --   9.22384280E+01  7.53500742E+01  1.53536978E+00  1.37066649E+01
  36   36   18     Pb   82  --   9.22384309E+01  7.53500718E+01  1.53536562E+00  1.37066659E+01
------------------------------------------------------------------------------------------------
  Sum                            2.98631064E+03  5.61124375E+02 -1.83475457E-12  2.36000000E+02
```

The error bar is the root of the sum of the squares of the two changes in each element's mean. It covers the settings and the choice between these two functionals, and not the choice of how to divide space.

| Element | First run (e) | Lighter settings (e) | HSE06 (e) | ± |
| --- | --- | --- | --- | --- |
| Si | +3.241 | +3.231 | +3.215 | 0.018 |
| Sn | +2.646 | +2.644 | +2.656 | 0.011 |
| Pb | +2.248 | +2.247 | +2.293 | 0.047 |
| O | -1.488 | -1.485 | -1.484 | 0.003 |

Hirshfeld's rule divides space otherwise. It shares the density at each point among the atoms in proportion to their free, neutral densities, and usually gives smaller charges. Here it was applied to the smooth valence density of the first run.

```
* Integrated atomic properties
# Integrable properties 1 to 4
# Id   cp   ncp   Name  Z   mult     Volume            Pop             Lap          electrons
  1    1    1      O    8   --   6.23072802E+01  8.30592229E+00 -2.48991799E+00  6.28678010E+00
  2    2    2      O    8   --   6.11213453E+01  8.33284454E+00 -2.64538780E+00  6.30477745E+00
  3    3    3      O    8   --   5.62187060E+01  8.25732457E+00 -2.65356215E+00  6.26466368E+00
  4    4    4      O    8   --   5.43669986E+01  8.41374820E+00 -2.77871576E+00  6.26160230E+00
  5    5    5      O    8   --   5.36529710E+01  8.26097651E+00 -2.85754575E+00  6.26402747E+00
  6    6    6      O    8   --   5.52945832E+01  8.33589147E+00 -2.76864823E+00  6.27011197E+00
  7    7    7      O    8   --   5.85566621E+01  8.26520957E+00 -2.99127312E+00  6.24261093E+00
  8    8    8      O    8   --   5.84450115E+01  8.26774633E+00 -2.99520007E+00  6.24178848E+00
  9    9    9      O    8   --   5.89066137E+01  8.30809195E+00 -3.00304959E+00  6.24272223E+00
  10   10   10     O    8   --   5.90313931E+01  8.25822973E+00 -2.98809325E+00  6.24374744E+00
  11   11   11     O    8   --   6.18576088E+01  8.31378094E+00 -2.63993286E+00  6.30688844E+00
  12   12   12     O    8   --   6.32656075E+01  8.29356846E+00 -2.48852523E+00  6.29073957E+00
  13   13   11     O    8   --   6.18576088E+01  8.31378094E+00 -2.63993286E+00  6.30688844E+00
  14   14   12     O    8   --   6.32656075E+01  8.29356846E+00 -2.48852523E+00  6.29073957E+00
  15   15   5      O    8   --   5.36529710E+01  8.26097651E+00 -2.85754575E+00  6.26402747E+00
  16   16   6      O    8   --   5.52945832E+01  8.33589147E+00 -2.76864823E+00  6.27011197E+00
  17   17   3      O    8   --   5.62187060E+01  8.25732457E+00 -2.65356215E+00  6.26466368E+00
  18   18   4      O    8   --   5.43669986E+01  8.41374820E+00 -2.77871576E+00  6.26160230E+00
  19   19   9      O    8   --   5.89066137E+01  8.30809195E+00 -3.00304959E+00  6.24272223E+00
  20   20   10     O    8   --   5.90313931E+01  8.25822973E+00 -2.98809325E+00  6.24374744E+00
  21   21   7      O    8   --   5.85566621E+01  8.26520957E+00 -2.99127312E+00  6.24261093E+00
  22   22   8      O    8   --   5.84450115E+01  8.26774633E+00 -2.99520007E+00  6.24178848E+00
  23   23   1      O    8   --   6.23072802E+01  8.30592229E+00 -2.48991799E+00  6.28678010E+00
  24   24   2      O    8   --   6.11213453E+01  8.33284454E+00 -2.64538780E+00  6.30477745E+00
  25   25   13     Si   14  --   1.19529233E+02  1.34813487E+01  6.00029910E+00  3.56402141E+00
  26   26   14     Si   14  --   1.20924741E+02  1.36969798E+01  6.01303796E+00  3.56154032E+00
  27   27   15     Si   14  --   1.17770873E+02  1.32789769E+01  5.98640574E+00  3.56189649E+00
  28   28   16     Si   14  --   1.19168407E+02  1.35030170E+01  6.01725312E+00  3.55982043E+00
  29   29   16     Si   14  --   1.19168407E+02  1.35030170E+01  6.01725312E+00  3.55982043E+00
  30   30   15     Si   14  --   1.17770873E+02  1.32789769E+01  5.98640574E+00  3.56189649E+00
  31   31   14     Si   14  --   1.20924741E+02  1.36969798E+01  6.01303796E+00  3.56154032E+00
  32   32   13     Si   14  --   1.19529233E+02  1.34813487E+01  6.00029910E+00  3.56402141E+00
  33   33   17     Sn   50  --   1.47814972E+02  4.76539729E+01  5.05724268E+00  1.32730297E+01
  34   34   17     Sn   50  --   1.47814972E+02  4.76539729E+01  5.05724268E+00  1.32730297E+01
  35   35   18     Pb   82  --   1.64922313E+02  7.87707199E+01  4.22561320E+00  1.52592335E+01
  36   36   18     Pb   82  --   1.64922313E+02  7.87707199E+01  4.22561320E+00  1.52592335E+01
------------------------------------------------------------------------------------------------
  Sum                            2.98631064E+03  5.59996700E+02  4.34576819E-11  2.36000004E+02
```

critic2 took 11.6 s, reading the grids included, with 16 threads (AMD EPYC).

| Element | Valence | Mean N | Hirshfeld charge (e) | Bader charge (e) |
| --- | --- | --- | --- | --- |
| Si | 4 | 3.562 | +0.438 | +3.241 |
| Sn | 14 | 13.273 | +0.727 | +2.646 |
| Pb | 16 | 15.259 | +0.741 | +2.248 |
| O | 6 | 6.268 | -0.268 | -1.488 |

The nominal charges are oxidation states that were assumed with the composition, and not calculated, so they need not be this structure's. Against them the mean Bader charges are Si +3.24 for +4 (81%), Sn +2.65 for +4 (66%), Pb +2.25 for +4 (56%) and O -1.49 for -2 (74%).

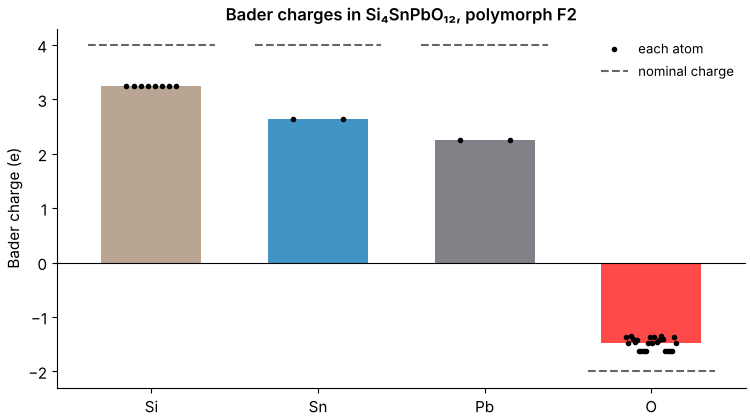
The Bader charge of each atom (dots) and each element's mean (bars), with the assumed nominal charges (dashed).

Neighbours are pairs with no third atom in the sphere that they span, and within 1.2 times either atom's nearest distance, with each distance scaled by the two covalent radii. A contact with under a fifth of the density of the densest one between the same elements is left out, as is one whose line dips twice. Along each pair's straight line the density of all electrons was interpolated, and its least value found. That lies close to the bond critical point of an unbent bond. It is low where closed shells touch, and higher where electrons are shared. Its place divides the distance into two radii.

| Pair | Distance (Å) | In the cell | Least density (e/Å³) | First radius (Å) | Second radius (Å) |
| --- | --- | --- | --- | --- | --- |
| Si2–O11 | 1.596 | 2 | 1.143 | 0.67 | 0.93 |
| Si4–O2 | 1.598 | 2 | 1.142 | 0.67 | 0.93 |
| Si1–O12 | 1.607 | 2 | 1.123 | 0.67 | 0.93 |
| Si3–O1 | 1.608 | 2 | 1.122 | 0.68 | 0.93 |
| Si3–O7 | 1.611 | 2 | 1.089 | 0.68 | 0.93 |
| Si4–O10 | 1.613 | 2 | 1.076 | 0.68 | 0.94 |
| Si1–O8 | 1.617 | 2 | 1.073 | 0.68 | 0.94 |
| Si2–O10 | 1.617 | 2 | 1.067 | 0.68 | 0.94 |
| Si1–O9 | 1.619 | 2 | 1.064 | 0.68 | 0.94 |
| Si2–O9 | 1.619 | 2 | 1.061 | 0.68 | 0.94 |
| Si4–O7 | 1.625 | 2 | 1.047 | 0.68 | 0.94 |
| Si3–O8 | 1.626 | 2 | 1.047 | 0.68 | 0.94 |
| Si1–O4 | 1.661 | 2 | 0.978 | 0.68 | 0.98 |
| Si3–O5 | 1.662 | 2 | 0.978 | 0.68 | 0.98 |
| Si4–O6 | 1.663 | 2 | 0.976 | 0.68 | 0.98 |
| Si2–O3 | 1.665 | 2 | 0.970 | 0.68 | 0.98 |
| Sn–O2 | 1.968 | 2 | 0.814 | 1.00 | 0.96 |
| Sn–O11 | 1.970 | 2 | 0.807 | 1.00 | 0.97 |
| Sn–O6 | 2.067 | 2 | 0.660 | 1.05 | 1.01 |
| Sn–O5 | 2.090 | 2 | 0.624 | 1.07 | 1.02 |
| Sn–O4 | 2.124 | 2 | 0.576 | 1.08 | 1.04 |
| Sn–O5 | 2.146 | 2 | 0.549 | 1.09 | 1.05 |
| Pb–O1 | 2.061 | 2 | 0.779 | 1.09 | 0.97 |
| Pb–O12 | 2.065 | 2 | 0.771 | 1.12 | 0.95 |
| Pb–O3 | 2.165 | 2 | 0.624 | 1.15 | 1.02 |
| Pb–O4 | 2.186 | 2 | 0.593 | 1.16 | 1.03 |
| Pb–O3 | 2.257 | 2 | 0.506 | 1.20 | 1.06 |
| Pb–O6 | 2.285 | 2 | 0.476 | 1.21 | 1.07 |

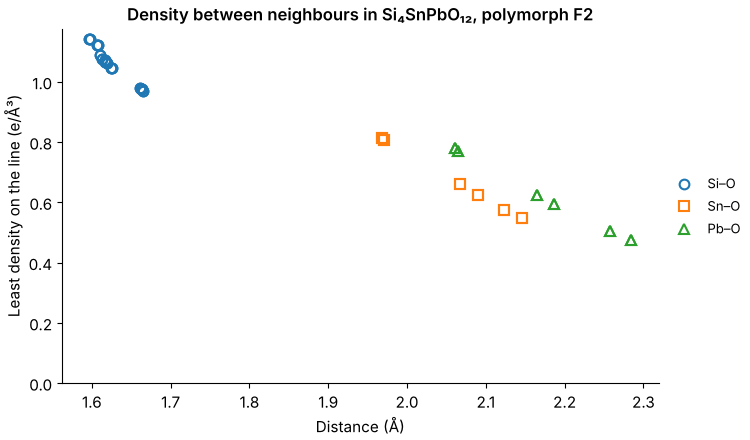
The least electron density on the straight line between each pair of neighbours, against their distance.

This is the density in e/Å³ along the densest contact of each pair of elements, against the share of the way from the first atom to the second.

| Share | Si–O, 1.60 Å | Sn–O, 1.97 Å | Pb–O, 2.06 Å |
| --- | --- | --- | --- |
| 0.15 | 36.8 | 35.5 | 66.3 |
| 0.20 | 15.5 | 23.1 | 24.1 |
| 0.25 | 6.23 | 13.3 | 12.9 |
| 0.30 | 2.69 | 6.57 | 6.66 |
| 0.35 | 1.48 | 3.15 | 3.37 |
| 0.40 | 1.16 | 1.62 | 1.8 |
| 0.45 | 1.19 | 1.01 | 1.1 |
| 0.50 | 1.38 | 0.821 | 0.824 |
| 0.55 | 1.69 | 0.862 | 0.786 |
| 0.60 | 2.15 | 1.08 | 0.922 |
| 0.65 | 2.77 | 1.49 | 1.25 |
| 0.70 | 3.63 | 2.14 | 1.83 |
| 0.75 | 4.72 | 3.15 | 2.75 |
| 0.80 | 6 | 4.54 | 4.1 |
| 0.85 | 8.34 | 6.3 | 5.81 |

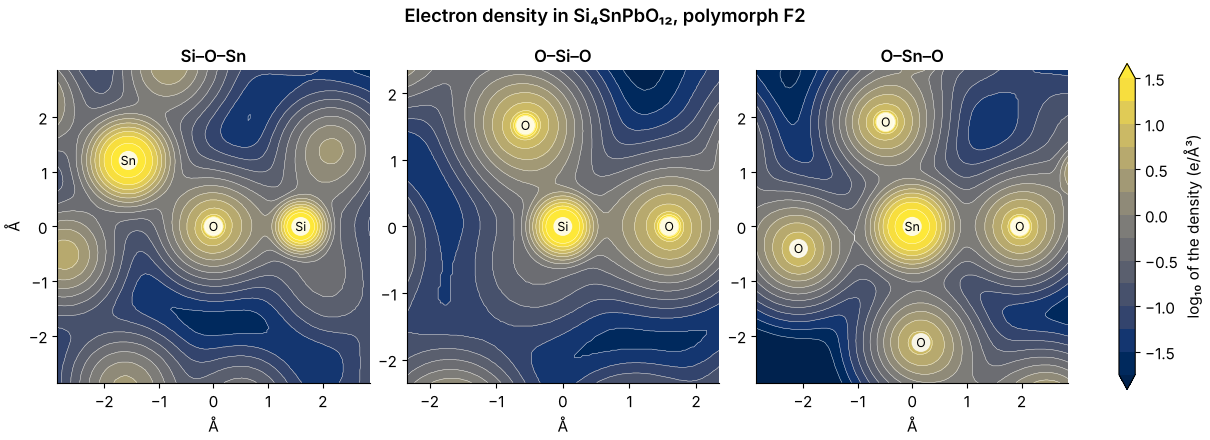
The density of all electrons in planes through Si–O–Sn, O–Si–O and O–Sn–O, with contours a quarter of a decade apart. Atoms within 0.35 Å of a plane are labelled.

The electron localisation function, ELF, is near 1 where electrons pair, 0.5 in a uniform gas, and near 0 between closed shells. It was found from the smooth valence orbitals on a grid of 48×48×60 points, so it is only qualitative near a nucleus, and means nothing inside the cores. These are its values along the same lines.

| Share | Si–O | Sn–O | Pb–O |
| --- | --- | --- | --- |
| 0.25 | 0.35 | 0.03 | 0.20 |
| 0.30 | 0.55 | 0.09 | 0.15 |
| 0.35 | 0.69 | 0.16 | 0.20 |
| 0.40 | 0.77 | 0.22 | 0.28 |
| 0.45 | 0.82 | 0.25 | 0.33 |
| 0.50 | 0.84 | 0.30 | 0.32 |
| 0.55 | 0.85 | 0.43 | 0.36 |
| 0.60 | 0.85 | 0.64 | 0.52 |
| 0.65 | 0.84 | 0.78 | 0.70 |
| 0.70 | 0.80 | 0.82 | 0.79 |
| 0.75 | 0.73 | 0.80 | 0.78 |

| Pair | Mean ELF where the density is least |
| --- | --- |
| Si–O | 0.80 |
| Sn–O | 0.28 |
| Pb–O | 0.28 |

Only the outer shell of Si counts in this ELF, which raises it beside that element even where a bond is ionic. A high value there doesn't show covalent bonding.

Its maxima above 0.6 that lie over 0.45 Å from every nucleus mark bonding pairs, lone pairs, or the closed outer shell of an anion or a cation. One this close to a heavy atom can lie inside its core. In a void with almost no density the function is unreliable. Those over 0.5 Å beyond the nearest atom's covalent radius aren't listed. This is the highest beside each site.

| Nearest site | ELF | Fractional position | Distance (Å) | Next nearest | Its distance (Å) |
| --- | --- | --- | --- | --- | --- |
| O3 | 0.89 | 0.521 0.729 0.000 | 0.60 | Si2 | 1.93 |
| O1 | 0.89 | 0.438 0.500 0.367 | 0.60 | Si3 | 2.00 |
| O12 | 0.88 | 0.125 0.333 0.883 | 0.59 | Si1 | 2.02 |
| O6 | 0.88 | 0.729 0.771 0.250 | 0.62 | Si4 | 1.87 |
| O4 | 0.88 | 0.292 0.729 0.250 | 0.58 | Si1 | 1.96 |
| O5 | 0.88 | 0.479 0.792 0.500 | 0.56 | Si3 | 1.92 |
| O11 | 0.88 | 0.542 0.021 0.150 | 0.60 | Si2 | 1.98 |
| O2 | 0.88 | 0.854 0.167 0.600 | 0.61 | Si4 | 1.98 |
| O7 | 0.87 | 0.062 0.271 0.367 | 0.59 | Si3 | 1.90 |
| O8 | 0.87 | 0.875 0.917 0.883 | 0.61 | Si3 | 1.87 |
| O10 | 0.87 | 0.917 0.458 0.383 | 0.60 | Si4 | 1.88 |
| O9 | 0.87 | 0.062 0.771 0.867 | 0.57 | Si2 | 1.88 |

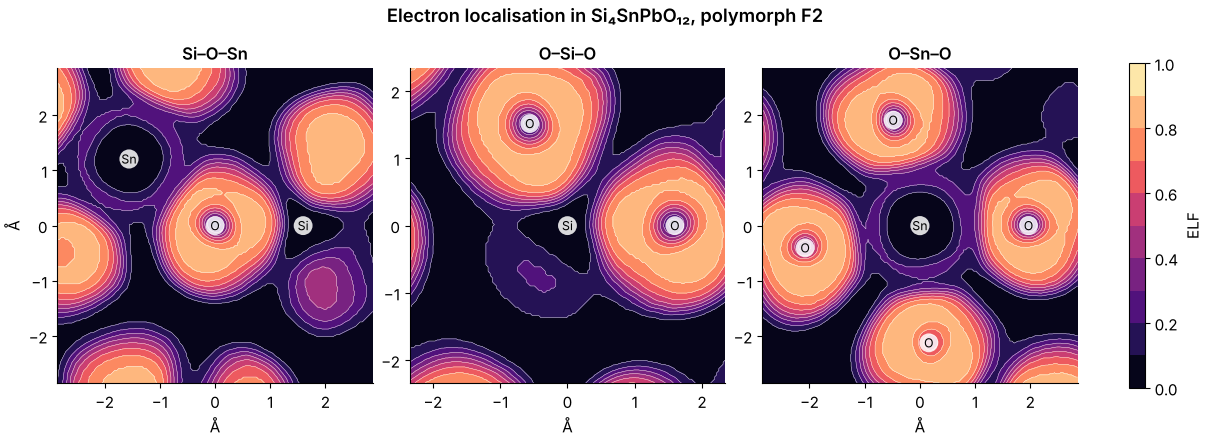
The electron localisation function of the valence electrons in planes through Si–O–Sn, O–Si–O and O–Sn–O. Atoms within 0.35 Å of a plane are labelled, and values inside their cores mean nothing. Any specks or ragged edges where the density is low are numerical noise.

VASP averages an electron's electrostatic energy in the smooth density over a small sphere round each nucleus. Between atoms of one element, a lower energy tends to bind the core electrons more tightly. It isn't a core level, which also feels exchange and correlation, and the true shape of the atom's own shells inside its sphere. So calculated core levels can split by more or less. These are VASP's values in eV, with the atoms in order of atomic number.

```
 average (electrostatic) potential at core
       1-119.6702       2-119.4082       3-120.3302       4-120.4239       5-120.3713
       6-120.2271       7-119.9519       8-120.0999       9-120.0627      10-119.9177
      11-119.4372      12-119.6753      13-119.4372      14-119.6753      15-120.3713
      16-120.2271      17-120.3302      18-120.4239      19-120.0627      20-119.9177
      21-119.9519      22-120.0999      23-119.6702      24-119.4082      25 -88.0672
      26 -87.9602      27 -88.0398      28 -87.9155      29 -87.9155      30 -88.0398
      31 -87.9602      32 -88.0672      33 -82.0738      34 -82.0738      35 -57.2418
      36 -57.2418
```

| Site | Energy at the core (eV) | Below the element's mean (eV) | Madelung potential of the Bader charges (V) | Of the nominal charges (V) |
| --- | --- | --- | --- | --- |
| Si1 | -88.067 | +0.07 | -38.15 | -48.56 |
| Si2 | -87.960 | -0.04 | -38.63 | -48.93 |
| Si3 | -88.040 | +0.04 | -38.21 | -48.78 |
| Si4 | -87.915 | -0.08 | -38.69 | -49.14 |
| Sn | -82.074 | 0.00 | -28.02 | -40.98 |
| Pb | -57.242 | 0.00 | -23.21 | -37.98 |
| O1 | -119.670 | -0.29 | +18.68 | +26.53 |
| O2 | -119.408 | -0.56 | +20.43 | +26.89 |
| O3 | -120.330 | +0.37 | +18.57 | +28.13 |
| O4 | -120.424 | +0.46 | +19.75 | +28.39 |
| O5 | -120.371 | +0.41 | +20.75 | +28.25 |
| O6 | -120.227 | +0.26 | +19.70 | +28.04 |
| O7 | -119.952 | -0.01 | +24.78 | +29.44 |
| O8 | -120.100 | +0.14 | +24.91 | +29.84 |
| O9 | -120.063 | +0.10 | +24.82 | +29.82 |
| O10 | -119.918 | -0.05 | +24.64 | +29.43 |
| O11 | -119.437 | -0.53 | +20.50 | +27.11 |
| O12 | -119.675 | -0.29 | +18.75 | +26.81 |

The Madelung potentials are Ewald sums over point charges at the other nuclei. A higher one binds electrons more tightly, but it leaves out the atom's own charge and the shapes of its neighbours, so it need not follow small shifts. Their energy, E = ½ Σ qV, is -28.02 eV per atom with the Bader charges and -49.30 with the nominal ones.

## Thermal expansion and heat capacity of polymorph F2

The phonons here are calculated in the learned interatomic potential that was used for the structure search.

A harmonic crystal doesn't expand. A real one does because its frequencies change with strain, so that straining it can lower the phonons' free energy at the cost of some elastic energy. Two routes are taken. The first expands to first order about the static structure, which gives every direction. The second finds the least of the free energy over several volumes, which also gives the bulk modulus against temperature, but it keeps the static shape of the cell at each volume. Neither includes the change of frequency that the phonons' own amplitudes bring.

Polymorph F2 is an ensemble of orderings. The values are for ordering F2-1 (P-1, 36 atoms) and ordering F2-2 (C2, 18 atoms), which stand for 93% and 7% of its weight at 300 K, each for itself and for any uncalculated orderings that are assigned to it. Its values are their averages with those weights, scaled to add up to one, at every temperature, and a spread is their weighted standard deviation. Each is a periodic ordering, so disorder within a crystal isn't included.

### Ordering F2-1

The ordering (P-1, 36 atoms) was taken from DFT and relaxed again in the learned potential, since phonons need a structure at rest in the forces that are used. Its volume went from 12.292 to 12.163 Å³ per atom, a change of −1.1%, and the furthest that an atom moved within the cell was 0.042 Å. The conventional cell is then a = 7.395, b = 7.400 and c = 9.462 Å, with α = 102.7°, β = 110.6° and γ = 105.5°.

The force constants come from moving each of the 36 atoms of the primitive cell by ±0.02 Å along three axes, in a supercell of 3384 atoms whose shortest repeat is 35.5 Å. On a mesh of 8×8×6 wave vectors, which avoids Γ, the frequencies reach 36.43 THz and average 15.07 THz. The lowest is 0.27 THz, so none is imaginary.

The mesh's modes are spread as follows, per atom of the crystal. Each mode is divided among the elements by their shares of its kinetic energy.

| Frequency (THz) | All | O | Si | Sn | Pb |
| --- | --- | --- | --- | --- | --- |
| 0.00 to 1.21 | 0.0056 | 0.0016 | 0.0009 | 0.0010 | 0.0020 |
| 1.21 to 2.43 | 0.0823 | 0.0200 | 0.0093 | 0.0130 | 0.0401 |
| 2.43 to 3.64 | 0.1496 | 0.0528 | 0.0201 | 0.0224 | 0.0543 |
| 3.64 to 4.86 | 0.2299 | 0.1274 | 0.0342 | 0.0321 | 0.0363 |
| 4.86 to 6.07 | 0.1503 | 0.0772 | 0.0223 | 0.0386 | 0.0122 |
| 6.07 to 7.29 | 0.1544 | 0.1037 | 0.0262 | 0.0198 | 0.0047 |
| 7.29 to 8.50 | 0.1665 | 0.1329 | 0.0237 | 0.0077 | 0.0022 |
| 8.50 to 9.71 | 0.1746 | 0.1415 | 0.0265 | 0.0048 | 0.0019 |
| 9.71 to 10.93 | 0.1383 | 0.1169 | 0.0161 | 0.0035 | 0.0018 |
| 10.93 to 12.14 | 0.2069 | 0.1744 | 0.0251 | 0.0050 | 0.0023 |
| 12.14 to 13.36 | 0.1386 | 0.0956 | 0.0380 | 0.0034 | 0.0016 |
| 13.36 to 14.57 | 0.0897 | 0.0539 | 0.0324 | 0.0022 | 0.0011 |
| 14.57 to 15.79 | 0.1299 | 0.0910 | 0.0335 | 0.0033 | 0.0022 |
| 15.79 to 17.00 | 0.1299 | 0.0931 | 0.0314 | 0.0036 | 0.0018 |
| 17.00 to 18.22 | 0.1385 | 0.1153 | 0.0186 | 0.0035 | 0.0010 |
| 18.22 to 19.43 | 0.0260 | 0.0240 | 0.0013 | 0.0006 | 0.0002 |
| 19.43 to 20.64 | 0.0457 | 0.0225 | 0.0222 | 0.0007 | 0.0003 |
| 20.64 to 21.86 | 0.0722 | 0.0412 | 0.0304 | 0.0005 | 0.0002 |
| 21.86 to 23.07 | 0.0422 | 0.0188 | 0.0232 | 0.0002 | 0.0001 |
| 23.07 to 24.29 | 0.0835 | 0.0396 | 0.0437 | 0.0001 | 0.0000 |
| 24.29 to 25.50 | 0.1019 | 0.0564 | 0.0453 | 0.0001 | 0.0000 |
| 25.50 to 26.72 | 0.0463 | 0.0321 | 0.0141 | 0.0001 | 0.0000 |
| 26.72 to 27.93 | 0.0401 | 0.0279 | 0.0121 | 0.0000 | 0.0000 |
| 27.93 to 29.14 | 0.0370 | 0.0257 | 0.0112 | 0.0000 | 0.0001 |
| 29.14 to 30.36 | 0.0404 | 0.0281 | 0.0121 | 0.0000 | 0.0001 |
| 30.36 to 31.57 | 0.0953 | 0.0677 | 0.0274 | 0.0002 | 0.0000 |
| 31.57 to 32.79 | 0.0762 | 0.0562 | 0.0200 | 0.0001 | 0.0000 |
| 32.79 to 34.00 | 0.0919 | 0.0730 | 0.0187 | 0.0001 | 0.0000 |
| 34.00 to 35.22 | 0.0975 | 0.0759 | 0.0214 | 0.0001 | 0.0000 |
| 35.22 to 36.43 | 0.0187 | 0.0134 | 0.0053 | 0.0000 | 0.0000 |

#### Heat capacity and entropy

With x = hν/kT, a mode adds k·x²eˣ/(eˣ − 1)² to the heat capacity, k[x/(eˣ − 1) − ln(1 − e⁻ˣ)] to the entropy, and hν/2 + kT ln(1 − e⁻ˣ) to the free energy. These are averaged over the mesh, and given per atom. The mean square frequency is 321.54 THz², which corresponds to a Debye temperature of (h/k)·√(5⟨ν²⟩/3) = 1111 K.

| T (K) | Free energy (meV) | Energy (meV) | Entropy (k) | Cv (k) | Cv (J/(g K)) |
| --- | --- | --- | --- | --- | --- |
| 0 | 93.48 | 93.48 | 0.0000 | 0.0000 | 0.0000 |
| 30 | 93.47 | 93.54 | 0.0307 | 0.0875 | 0.0208 |
| 40 | 93.42 | 93.65 | 0.0662 | 0.1658 | 0.0394 |
| 50 | 93.35 | 93.83 | 0.1125 | 0.2532 | 0.0601 |
| 75 | 92.95 | 94.62 | 0.2582 | 0.4813 | 0.1143 |
| 100 | 92.22 | 95.90 | 0.4276 | 0.7054 | 0.1675 |
| 125 | 91.10 | 97.65 | 0.6079 | 0.9157 | 0.2175 |
| 150 | 89.60 | 99.84 | 0.7921 | 1.1079 | 0.2631 |
| 200 | 85.39 | 105.34 | 1.1576 | 1.4374 | 0.3413 |
| 250 | 79.64 | 112.13 | 1.5081 | 1.7043 | 0.4047 |
| 300 | 72.43 | 119.96 | 1.8386 | 1.9206 | 0.4561 |
| 350 | 63.83 | 128.62 | 2.1483 | 2.0955 | 0.4976 |
| 400 | 53.94 | 137.97 | 2.4377 | 2.2369 | 0.5312 |
| 450 | 42.85 | 147.86 | 2.7080 | 2.3512 | 0.5583 |
| 500 | 30.63 | 158.20 | 2.9607 | 2.4441 | 0.5804 |
| 600 | 3.10 | 179.89 | 3.4194 | 2.5823 | 0.6132 |
| 700 | −28.15 | 202.58 | 3.8250 | 2.6771 | 0.6357 |
| 800 | −62.70 | 225.95 | 4.1871 | 2.7441 | 0.6516 |
| 900 | −100.21 | 249.82 | 4.5132 | 2.7928 | 0.6632 |
| 1000 | −140.40 | 274.05 | 4.8095 | 2.8291 | 0.6718 |

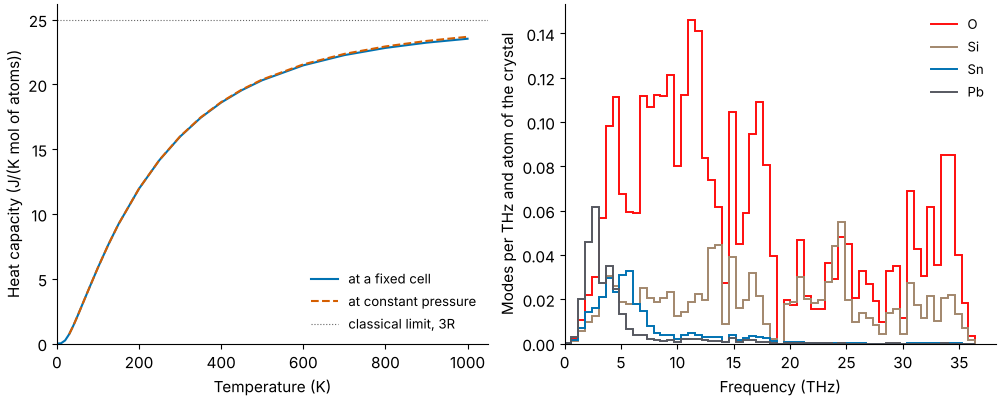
The lattice's heat capacity in ordering F2-1 (left), and the density of the phonons from which it comes, divided among the elements by their shares of each mode's kinetic energy (right).

#### Stiffness

The cell was strained by ±0.6% in each of the six Voigt directions, with shears as engineering strains, and its atoms were relaxed each time. x, y and z are the Cartesian axes in which the conventional cell's unit vectors are a = (1.000, 0.000, 0.000), b = (−0.268, 0.963, 0.000), c = (−0.351, −0.326, 0.878). Stresses are in GPa, and positive in tension.

| Strain | xx | yy | zz | yz | xz | xy | Energy (meV/atom) | Largest shift (Å) |
| --- | --- | --- | --- | --- | --- | --- | --- | --- |
| +xx | 0.996 | 0.382 | 0.414 | 0.067 | 0.015 | 0.004 | 0.232 | 0.019 |
| −xx | −1.019 | −0.401 | −0.422 | −0.068 | −0.022 | 0.006 | 0.231 | 0.019 |
| +yy | 0.385 | 1.003 | 0.428 | −0.042 | −0.040 | 0.011 | 0.233 | 0.019 |
| −yy | −0.398 | −1.013 | −0.438 | 0.049 | 0.038 | −0.007 | 0.235 | 0.019 |
| +zz | 0.413 | 0.427 | 1.053 | 0.038 | −0.041 | 0.023 | 0.245 | 0.015 |
| −zz | −0.423 | −0.438 | −1.083 | −0.029 | 0.028 | −0.025 | 0.250 | 0.016 |
| +yz | 0.066 | −0.049 | 0.031 | 0.439 | −0.018 | −0.010 | 0.104 | 0.007 |
| −yz | −0.068 | 0.042 | −0.036 | −0.435 | 0.017 | 0.009 | 0.104 | 0.008 |
| +xz | 0.016 | −0.039 | −0.037 | −0.018 | 0.450 | 0.042 | 0.107 | 0.007 |
| −xz | −0.021 | 0.038 | 0.032 | 0.017 | −0.454 | −0.044 | 0.108 | 0.007 |
| +xy | −0.004 | 0.007 | 0.023 | −0.009 | 0.042 | 0.319 | 0.077 | 0.007 |
| −xy | −0.002 | −0.011 | −0.026 | 0.011 | −0.045 | −0.316 | 0.077 | 0.007 |

Each column of the stiffness is the difference between two such stresses over 0.012. So C₁₁ = (0.996 − (−1.019))/0.012 = 167.9 GPa. Making the matrix symmetric and giving it the relaxed structure's symmetry changes no entry by more than 0.1 GPa.

| C (GPa) | xx | yy | zz | yz | xz | xy |
| --- | --- | --- | --- | --- | --- | --- |
| xx | 167.9 | 65.2 | 69.7 | 11.2 | 3.1 | −0.2 |
| yy | 65.2 | 168.0 | 72.1 | −7.6 | −6.5 | 1.5 |
| zz | 69.7 | 72.1 | 178.0 | 5.5 | −5.8 | 4.0 |
| yz | 11.2 | −7.6 | 5.5 | 72.8 | −2.9 | −1.7 |
| xz | 3.1 | −6.5 | −5.8 | −2.9 | 75.4 | 7.2 |
| xy | −0.2 | 1.5 | 4.0 | −1.7 | 7.2 | 53.0 |

Its least eigenvalue is 50.4 GPa, so it resists every strain. Its inverse is the compliance S, and one over the sum of S's upper left nine entries is the static bulk modulus under even pressure, 102.6 GPa.

#### Grüneisen parameters

The force constants were calculated again in each of the twelve strained cells. A mode with eigenvector e and angular frequency ω then has γᵢ = −⟨e|∂D/∂εᵢ|e⟩/(2ω²) = −∂ln ω/∂εᵢ, where D is the dynamical matrix, and its volume parameter is the mean of γ along x, y and z. The optical modes at Γ are these. Modes within 0.005 THz share their mean. No separate long-range electric term is added to the phonons, so the splitting of longitudinal from transverse optical modes is missing at Γ and rough near it.

| Mode | THz | Mostly | γ xx | γ yy | γ zz | γ volume |
| --- | --- | --- | --- | --- | --- | --- |
| 4 | 2.78 | Pb 79% | 0.11 | −1.08 | 0.04 | −0.31 |
| 5 | 2.83 | Pb 54% | −1.36 | −0.19 | −0.29 | −0.61 |
| 6 | 3.02 | Pb 72% | 0.02 | 0.33 | −0.17 | 0.06 |
| 7 | 3.43 | O 53% | 0.78 | −0.91 | −0.82 | −0.32 |
| 8 | 3.58 | O 69% | −0.86 | 0.22 | −0.77 | −0.47 |
| 9 | 3.61 | O 64% | 0.34 | 0.19 | 0.38 | 0.30 |
| 10 | 3.63 | O 56% | −0.51 | 0.63 | 0.22 | 0.11 |
| 11 | 3.73 | O 53% | −1.15 | 0.02 | −0.19 | −0.44 |
| 12 | 3.90 | O 63% | −0.35 | −0.77 | −0.42 | −0.51 |
| 13 | 4.07 | O 51% | −0.72 | −0.89 | −0.56 | −0.73 |
| 14 | 4.13 | O 64% | 0.34 | 0.93 | −0.06 | 0.41 |
| 15 | 4.28 | Sn 38% | −0.58 | 0.18 | 0.77 | 0.12 |
| 16 | 4.44 | O 44% | 0.36 | 0.60 | 0.75 | 0.57 |
| 17 | 4.73 | Sn 45% | 0.17 | 0.67 | 0.74 | 0.53 |
| 18 | 4.91 | O 65% | 0.41 | 0.12 | 0.21 | 0.25 |
| 19 | 5.27 | O 58% | 0.59 | 0.20 | 0.35 | 0.38 |
| 20 | 5.41 | Sn 47% | 0.55 | 0.17 | 0.43 | 0.39 |
| 21 | 5.79 | O 65% | 0.23 | 0.11 | −0.33 | 0.00 |
| 22 | 5.99 | O 48% | 0.06 | 0.49 | 0.01 | 0.19 |
| 23 | 6.32 | O 65% | 0.12 | 0.15 | −0.41 | −0.05 |
| 24 | 6.33 | O 69% | 1.71 | 1.25 | 0.93 | 1.30 |
| 25 | 6.70 | O 78% | −0.14 | −0.06 | 0.21 | 0.00 |
| 26 | 7.04 | O 64% | 0.17 | 0.27 | 0.36 | 0.27 |
| 27 | 7.05 | O 61% | 0.26 | 0.20 | 0.60 | 0.35 |
| 28 | 7.28 | O 70% | 0.72 | 0.81 | 0.52 | 0.68 |
| 29 | 7.31 | O 70% | 0.66 | 0.67 | 0.49 | 0.61 |
| 30 | 7.72 | O 90% | −0.57 | −0.33 | −0.18 | −0.36 |
| 31 | 8.21 | O 89% | 0.00 | 0.25 | 0.72 | 0.33 |
| 32 | 8.28 | O 91% | 0.06 | 0.12 | 0.71 | 0.30 |
| 33 | 8.48 | O 78% | 0.24 | 0.37 | 0.70 | 0.44 |
| 34 | 8.49 | O 78% | 0.24 | 0.37 | 0.70 | 0.44 |
| 35 | 8.73 | O 87% | 0.42 | 0.41 | 0.86 | 0.56 |
| 36 | 9.00 | O 78% | 0.73 | 0.94 | 1.22 | 0.96 |
| 37 | 9.06 | O 81% | 0.37 | 0.70 | 0.42 | 0.50 |
| 38 | 9.08 | O 81% | 0.48 | 0.15 | 0.19 | 0.27 |
| 39 | 9.22 | O 85% | 0.71 | 0.70 | 0.68 | 0.69 |
| 40 | 9.44 | O 76% | 0.61 | 0.54 | 0.26 | 0.47 |
| 41 | 9.48 | O 76% | 0.71 | 0.50 | 0.36 | 0.52 |
| 42 | 9.98 | O 89% | 0.28 | 0.52 | 0.95 | 0.58 |
| 43 | 10.32 | O 86% | 0.25 | 0.25 | 0.12 | 0.21 |
| 44 | 10.89 | O 88% | 0.78 | 0.61 | 0.70 | 0.70 |
| 45 | 10.92 | O 86% | 0.30 | 0.97 | 0.80 | 0.69 |
| 46 | 11.01 | O 84% | 0.82 | 0.68 | 0.79 | 0.76 |
| 47 | 11.13 | O 82% | 0.49 | 0.39 | 0.18 | 0.36 |
| 48 | 11.41 | O 85% | 0.71 | 0.69 | 0.89 | 0.76 |
| 49 | 11.49 | O 88% | 0.58 | 0.67 | 0.84 | 0.70 |
| 50 | 11.57 | O 79% | 0.54 | 0.58 | 0.56 | 0.56 |
| 51 | 11.61 | O 84% | 0.50 | 0.89 | 0.62 | 0.67 |
| 52 | 11.64 | O 75% | 0.34 | 0.78 | 0.22 | 0.45 |
| 53 | 11.79 | O 92% | 0.87 | 0.57 | 0.53 | 0.66 |
| 54 | 12.29 | O 82% | 0.73 | 1.08 | 1.14 | 0.98 |
| 55 | 12.83 | O 67% | 0.74 | 0.48 | 0.64 | 0.62 |
| 56 | 12.89 | O 67% | 0.48 | 0.75 | 0.60 | 0.61 |
| 57 | 13.46 | O 52% | 0.41 | 0.70 | 0.53 | 0.55 |
| 58 | 13.57 | O 58% | 0.57 | 0.48 | 0.63 | 0.56 |
| 59 | 13.75 | O 67% | 0.28 | 0.36 | 0.39 | 0.34 |
| 60 | 13.76 | O 50% | 0.33 | 0.68 | 0.44 | 0.48 |
| 61 | 14.47 | O 79% | 0.59 | 0.74 | 0.54 | 0.62 |
| 62 | 14.53 | O 69% | 0.91 | 0.53 | 0.71 | 0.72 |
| 63 | 14.67 | O 66% | 0.32 | 0.96 | 0.63 | 0.64 |
| 64 | 15.07 | O 65% | 0.61 | 0.68 | 0.97 | 0.76 |
| 65 | 15.11 | O 78% | 0.68 | 0.83 | 0.79 | 0.77 |
| 66 | 15.90 | O 65% | 0.34 | 1.21 | 0.86 | 0.81 |
| 67 | 15.94 | O 67% | 1.03 | 0.42 | 0.82 | 0.76 |
| 68 | 16.50 | O 80% | 0.74 | 0.61 | 0.63 | 0.66 |
| 69 | 16.82 | O 62% | 0.32 | 0.28 | 0.27 | 0.29 |
| 70 | 16.98 | O 75% | 0.48 | 0.48 | 0.20 | 0.39 |
| 71 | 17.06 | O 71% | 0.49 | 0.36 | 0.16 | 0.34 |
| 72 | 17.13 | O 80% | 0.60 | 0.42 | 0.42 | 0.48 |
| 73 | 17.67 | O 86% | 0.52 | 0.40 | 0.30 | 0.41 |
| 74 | 17.68 | O 89% | 0.52 | 0.49 | 0.22 | 0.41 |
| 75 | 17.93 | O 86% | 0.72 | 0.36 | 0.17 | 0.42 |
| 76 | 18.09 | O 95% | 0.59 | 0.48 | 0.33 | 0.47 |
| 77 | 19.49 | O 53% | 0.45 | 0.47 | 0.86 | 0.60 |
| 78 | 20.69 | O 63% | 0.61 | 0.53 | 0.99 | 0.71 |
| 79 | 21.03 | Si 59% | 0.46 | 0.51 | 0.80 | 0.59 |
| 80 | 21.04 | Si 58% | 0.54 | 0.40 | 0.78 | 0.58 |
| 81 | 22.11 | O 54% | 0.54 | 0.47 | 0.82 | 0.61 |
| 82 | 22.13 | O 53% | 0.51 | 0.51 | 0.82 | 0.61 |
| 83 | 23.57 | O 72% | 0.98 | 1.07 | 1.06 | 1.03 |
| 84 | 24.28 | Si 59% | 0.77 | 0.67 | 0.61 | 0.68 |
| 85 | 24.33 | Si 56% | 0.68 | 0.65 | 0.70 | 0.67 |
| 86 | 24.43 | Si 54% | 0.75 | 0.72 | 0.60 | 0.69 |
| 87 | 24.55 | Si 63% | 0.63 | 0.58 | 0.72 | 0.65 |
| 88 | 24.62 | O 55% | 0.85 | 0.96 | 0.75 | 0.85 |
| 89 | 25.32 | O 75% | 0.78 | 0.78 | 0.71 | 0.76 |
| 90 | 26.49 | O 70% | 0.64 | 0.88 | 0.74 | 0.75 |
| 91 | 26.67 | O 72% | 1.05 | 0.51 | 0.80 | 0.79 |
| 92 | 27.56 | O 68% | 0.64 | 0.75 | 0.70 | 0.70 |
| 93 | 29.05 | O 70% | 0.54 | 0.58 | 0.38 | 0.50 |
| 94 | 29.50 | O 70% | 0.50 | 0.56 | 0.42 | 0.50 |
| 95 | 30.36 | O 73% | 0.36 | 0.40 | 0.31 | 0.36 |
| 96 | 30.76 | O 73% | 0.61 | 0.63 | 0.43 | 0.56 |
| 97 | 31.06 | O 68% | 0.43 | 0.40 | 0.43 | 0.42 |
| 98 | 31.62 | O 71% | 0.50 | 0.55 | 0.41 | 0.49 |
| 99 | 32.21 | O 73% | 0.40 | 0.46 | 0.43 | 0.43 |
| 100 | 32.35 | O 73% | 0.46 | 0.39 | 0.48 | 0.44 |
| 101 | 32.44 | O 74% | 0.48 | 0.37 | 0.52 | 0.46 |
| 102 | 32.48 | O 71% | 0.45 | 0.49 | 0.45 | 0.46 |
| 103 | 33.62 | O 84% | 0.38 | 0.28 | 0.58 | 0.41 |
| 104 | 33.67 | O 84% | 0.39 | 0.26 | 0.53 | 0.39 |
| 105 | 34.16 | O 80% | 0.41 | 0.27 | 0.51 | 0.40 |
| 106 | 34.20 | O 79% | 0.37 | 0.35 | 0.47 | 0.40 |
| 107 | 34.51 | O 79% | 0.45 | 0.27 | 0.50 | 0.41 |
| 108 | 34.57 | O 78% | 0.34 | 0.42 | 0.48 | 0.41 |

Over the whole mesh, with the branches numbered by frequency at each wave vector:

| Branch | Range (THz) | Mean γ | Its standard deviation | Heat capacity at 300 K (k) | Mostly |
| --- | --- | --- | --- | --- | --- |
| 1 | 0.27 to 2.08 | −0.09 | 0.58 | 0.994 | Pb 49% |
| 2 | 0.50 to 2.24 | 0.22 | 0.54 | 0.993 | Pb 46% |
| 3 | 0.78 to 2.57 | 0.12 | 0.59 | 0.990 | Pb 49% |
| 4 | 2.21 to 2.75 | −0.21 | 0.43 | 0.987 | Pb 51% |
| 5 | 2.46 to 2.93 | −0.10 | 0.39 | 0.984 | Pb 53% |
| 6 | 2.55 to 3.27 | −0.10 | 0.34 | 0.982 | Pb 46% |
| 7 | 2.93 to 3.45 | −0.15 | 0.34 | 0.978 | O 42% |
| 8 | 3.17 to 3.76 | 0.03 | 0.33 | 0.975 | O 45% |
| 9 | 3.37 to 3.92 | 0.06 | 0.41 | 0.972 | O 48% |
| 10 | 3.57 to 4.09 | 0.01 | 0.35 | 0.970 | O 49% |
| 11 | 3.65 to 4.20 | 0.02 | 0.35 | 0.968 | O 52% |
| 12 | 3.83 to 4.26 | 0.05 | 0.29 | 0.966 | O 51% |
| 13 | 3.96 to 4.47 | −0.02 | 0.31 | 0.963 | O 56% |
| 14 | 4.12 to 4.63 | −0.20 | 0.38 | 0.960 | O 63% |
| 15 | 4.26 to 4.78 | −0.08 | 0.28 | 0.958 | O 61% |
| 16 | 4.37 to 4.99 | 0.00 | 0.27 | 0.955 | O 58% |
| 17 | 4.58 to 5.18 | 0.01 | 0.25 | 0.952 | O 59% |
| 18 | 4.73 to 5.31 | 0.23 | 0.22 | 0.949 | O 56% |
| 19 | 4.84 to 5.48 | 0.32 | 0.22 | 0.945 | O 51% |
| 20 | 5.23 to 5.62 | 0.32 | 0.21 | 0.940 | O 47% |
| 21 | 5.44 to 5.88 | 0.23 | 0.21 | 0.935 | O 52% |
| 22 | 5.67 to 6.12 | 0.37 | 0.15 | 0.930 | O 51% |
| 23 | 5.90 to 6.56 | 0.41 | 0.20 | 0.922 | O 55% |
| 24 | 5.97 to 6.76 | 0.34 | 0.17 | 0.916 | O 61% |
| 25 | 6.26 to 6.95 | 0.32 | 0.19 | 0.910 | O 66% |
| 26 | 6.58 to 7.10 | 0.28 | 0.18 | 0.904 | O 71% |
| 27 | 6.90 to 7.25 | 0.25 | 0.19 | 0.899 | O 73% |
| 28 | 7.10 to 7.40 | 0.24 | 0.19 | 0.895 | O 74% |
| 29 | 7.21 to 7.65 | 0.21 | 0.20 | 0.890 | O 77% |
| 30 | 7.31 to 7.79 | 0.16 | 0.25 | 0.885 | O 79% |
| 31 | 7.49 to 8.23 | 0.29 | 0.16 | 0.877 | O 80% |
| 32 | 7.72 to 8.40 | 0.38 | 0.16 | 0.872 | O 79% |
| 33 | 7.83 to 8.62 | 0.50 | 0.08 | 0.866 | O 83% |
| 34 | 8.13 to 8.69 | 0.53 | 0.08 | 0.861 | O 84% |
| 35 | 8.41 to 8.93 | 0.53 | 0.08 | 0.855 | O 83% |
| 36 | 8.55 to 9.09 | 0.51 | 0.11 | 0.848 | O 80% |
| 37 | 8.86 to 9.22 | 0.60 | 0.17 | 0.842 | O 80% |
| 38 | 8.95 to 9.42 | 0.61 | 0.14 | 0.837 | O 80% |
| 39 | 9.05 to 9.55 | 0.58 | 0.13 | 0.833 | O 81% |
| 40 | 9.36 to 9.82 | 0.53 | 0.11 | 0.825 | O 81% |
| 41 | 9.50 to 10.10 | 0.47 | 0.11 | 0.816 | O 83% |
| 42 | 9.66 to 10.50 | 0.45 | 0.11 | 0.807 | O 84% |
| 43 | 10.13 to 10.68 | 0.35 | 0.13 | 0.798 | O 85% |
| 44 | 10.56 to 10.95 | 0.66 | 0.18 | 0.786 | O 85% |
| 45 | 10.60 to 11.10 | 0.73 | 0.12 | 0.782 | O 85% |
| 46 | 10.76 to 11.16 | 0.62 | 0.12 | 0.778 | O 85% |
| 47 | 10.95 to 11.40 | 0.68 | 0.10 | 0.771 | O 86% |
| 48 | 11.21 to 11.46 | 0.65 | 0.10 | 0.766 | O 85% |
| 49 | 11.32 to 11.67 | 0.72 | 0.08 | 0.760 | O 84% |
| 50 | 11.47 to 11.85 | 0.70 | 0.06 | 0.755 | O 84% |
| 51 | 11.57 to 12.09 | 0.69 | 0.07 | 0.749 | O 83% |
| 52 | 11.66 to 12.23 | 0.69 | 0.06 | 0.743 | O 84% |
| 53 | 11.78 to 12.42 | 0.72 | 0.09 | 0.738 | O 82% |
| 54 | 12.12 to 12.81 | 0.83 | 0.11 | 0.727 | O 80% |
| 55 | 12.34 to 12.95 | 0.72 | 0.12 | 0.718 | O 71% |
| 56 | 12.55 to 13.15 | 0.61 | 0.11 | 0.709 | O 64% |
| 57 | 12.95 to 13.44 | 0.50 | 0.10 | 0.700 | O 59% |
| 58 | 13.14 to 13.69 | 0.51 | 0.10 | 0.692 | O 57% |
| 59 | 13.33 to 13.87 | 0.42 | 0.09 | 0.684 | O 57% |
| 60 | 13.49 to 14.07 | 0.39 | 0.10 | 0.676 | O 55% |
| 61 | 14.21 to 14.69 | 0.68 | 0.07 | 0.650 | O 75% |
| 62 | 14.56 to 15.02 | 0.67 | 0.06 | 0.642 | O 72% |
| 63 | 14.70 to 15.07 | 0.66 | 0.05 | 0.634 | O 68% |
| 64 | 14.91 to 15.21 | 0.66 | 0.05 | 0.630 | O 68% |
| 65 | 15.04 to 15.88 | 0.72 | 0.05 | 0.614 | O 70% |
| 66 | 15.19 to 16.19 | 0.73 | 0.07 | 0.603 | O 72% |
| 67 | 15.81 to 16.51 | 0.77 | 0.07 | 0.590 | O 70% |
| 68 | 16.22 to 16.72 | 0.69 | 0.10 | 0.578 | O 75% |
| 69 | 16.56 to 16.94 | 0.37 | 0.09 | 0.568 | O 70% |
| 70 | 16.75 to 17.07 | 0.37 | 0.07 | 0.561 | O 71% |
| 71 | 16.92 to 17.21 | 0.36 | 0.04 | 0.557 | O 76% |
| 72 | 17.11 to 17.39 | 0.38 | 0.04 | 0.550 | O 80% |
| 73 | 17.35 to 17.66 | 0.39 | 0.03 | 0.540 | O 87% |
| 74 | 17.52 to 18.01 | 0.38 | 0.03 | 0.533 | O 84% |
| 75 | 17.88 to 18.21 | 0.43 | 0.03 | 0.520 | O 88% |
| 76 | 18.12 to 18.80 | 0.47 | 0.02 | 0.509 | O 92% |
| 77 | 19.54 to 20.29 | 0.66 | 0.04 | 0.455 | O 51% |
| 78 | 20.01 to 21.01 | 0.64 | 0.05 | 0.438 | O 51% |
| 79 | 20.72 to 21.33 | 0.65 | 0.05 | 0.423 | O 59% |
| 80 | 20.95 to 21.82 | 0.63 | 0.04 | 0.410 | O 56% |
| 81 | 21.52 to 23.14 | 0.57 | 0.05 | 0.381 | Si 57% |
| 82 | 21.81 to 23.31 | 0.60 | 0.07 | 0.369 | Si 52% |
| 83 | 23.15 to 23.60 | 0.90 | 0.15 | 0.347 | O 63% |
| 84 | 23.37 to 24.33 | 0.63 | 0.16 | 0.333 | Si 62% |
| 85 | 23.69 to 24.45 | 0.63 | 0.12 | 0.326 | Si 63% |
| 86 | 24.16 to 24.64 | 0.73 | 0.14 | 0.320 | Si 53% |
| 87 | 24.41 to 25.20 | 0.80 | 0.09 | 0.312 | O 52% |
| 88 | 24.65 to 25.58 | 0.80 | 0.06 | 0.299 | O 68% |
| 89 | 25.23 to 26.36 | 0.77 | 0.03 | 0.288 | O 69% |
| 90 | 25.96 to 26.83 | 0.76 | 0.01 | 0.272 | O 71% |
| 91 | 26.49 to 27.66 | 0.74 | 0.02 | 0.256 | O 70% |
| 92 | 27.42 to 28.97 | 0.71 | 0.04 | 0.233 | O 69% |
| 93 | 29.03 to 29.22 | 0.50 | 0.02 | 0.210 | O 70% |
| 94 | 29.50 to 29.86 | 0.48 | 0.01 | 0.200 | O 69% |
| 95 | 29.97 to 30.80 | 0.42 | 0.04 | 0.185 | O 71% |
| 96 | 30.64 to 30.99 | 0.50 | 0.04 | 0.178 | O 71% |
| 97 | 30.86 to 31.35 | 0.47 | 0.05 | 0.175 | O 71% |
| 98 | 31.18 to 32.11 | 0.48 | 0.03 | 0.167 | O 71% |
| 99 | 31.69 to 32.37 | 0.45 | 0.01 | 0.157 | O 73% |
| 100 | 32.27 to 32.77 | 0.44 | 0.01 | 0.151 | O 74% |
| 101 | 32.42 to 33.49 | 0.40 | 0.04 | 0.146 | O 76% |
| 102 | 32.45 to 33.67 | 0.39 | 0.02 | 0.139 | O 80% |
| 103 | 33.43 to 33.91 | 0.38 | 0.01 | 0.134 | O 81% |
| 104 | 33.70 to 34.13 | 0.39 | 0.02 | 0.131 | O 80% |
| 105 | 33.91 to 34.35 | 0.42 | 0.02 | 0.128 | O 80% |
| 106 | 34.17 to 34.81 | 0.41 | 0.03 | 0.124 | O 79% |
| 107 | 34.38 to 35.26 | 0.40 | 0.02 | 0.119 | O 75% |
| 108 | 34.56 to 36.43 | 0.43 | 0.03 | 0.113 | O 73% |

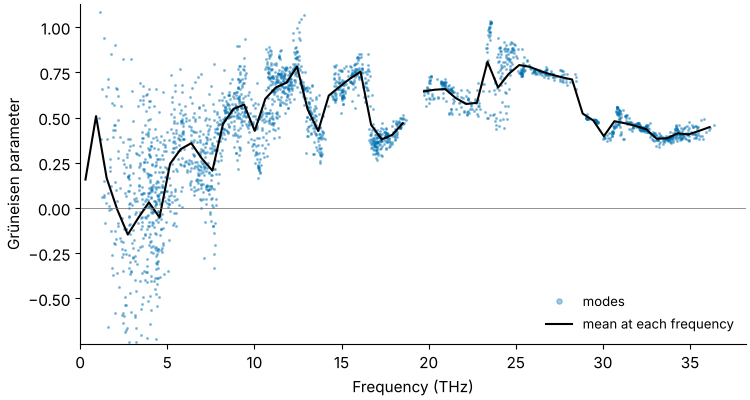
The volume Grüneisen parameters of 2,500 modes of ordering F2-1 picked at random from the mesh, of which 16 lie outside the plot. A positive one softens as the crystal swells. Modes with a negative one hold 13.5% of the heat capacity at 300 K.

#### Expansion to first order

Warming at a fixed cell builds up a thermal pressure, positive in compression, whose slope with temperature is Σ c·γᵢ/V over the modes, where c is a mode's heat capacity. Letting the cell yield turns that into α = S·Σ c·γ/V. At 300 K, Cv = 1.9206 k per atom and V = 12.163 Å³ per atom, so Cv/V = 2.1801 MPa/K.

| Direction | γ, weighted by heat capacity | Thermal pressure's slope (MPa/K) | α (10⁻⁶/K) |
| --- | --- | --- | --- |
| xx | 0.331 | 0.722 | 1.91 |
| yy | 0.386 | 0.842 | 2.76 |
| zz | 0.427 | 0.931 | 3.42 |
| yz | −0.071 | −0.155 | −2.20 |
| xz | 0.090 | 0.196 | 2.55 |
| xy | 0.115 | 0.252 | 4.00 |

The first three add up to a volume coefficient of 8.1×10⁻⁶/K, and the shears are engineering strains. The tensor's principal values are −0.4, 4.1, 4.4×10⁻⁶/K. Zero-point motion alone swells the static cell by 0.62% in volume. The heat capacity at constant pressure adds T·V·α·C·α, which is 0.0023 k per atom at 300 K.

| T (K) | γ = αBV/Cv | α along a (10⁻⁶/K) | along b | along c | α volume | Volume over the static one (%) | Cp (J/(K mol of atoms)) |
| --- | --- | --- | --- | --- | --- | --- | --- |
| 30 | 0.042 | −0.04 | −0.09 | 0.08 | 0.04 | 0.619 | 0.728 |
| 40 | 0.034 | −0.11 | −0.20 | 0.17 | 0.06 | 0.619 | 1.379 |
| 50 | 0.050 | −0.16 | −0.28 | 0.28 | 0.14 | 0.619 | 2.105 |
| 75 | 0.117 | −0.16 | −0.34 | 0.60 | 0.62 | 0.620 | 4.002 |
| 100 | 0.183 | −0.01 | −0.22 | 0.99 | 1.43 | 0.622 | 5.866 |
| 125 | 0.236 | 0.22 | −0.01 | 1.40 | 2.39 | 0.627 | 7.615 |
| 150 | 0.275 | 0.48 | 0.24 | 1.79 | 3.37 | 0.634 | 9.214 |
| 200 | 0.328 | 1.01 | 0.77 | 2.47 | 5.22 | 0.656 | 11.958 |
| 250 | 0.360 | 1.49 | 1.25 | 3.02 | 6.79 | 0.686 | 14.183 |
| 300 | 0.381 | 1.91 | 1.67 | 3.47 | 8.09 | 0.723 | 15.988 |
| 350 | 0.395 | 2.25 | 2.02 | 3.83 | 9.15 | 0.767 | 17.450 |
| 400 | 0.404 | 2.54 | 2.30 | 4.11 | 10.00 | 0.815 | 18.635 |
| 450 | 0.411 | 2.77 | 2.53 | 4.34 | 10.69 | 0.866 | 19.595 |
| 500 | 0.416 | 2.95 | 2.72 | 4.53 | 11.25 | 0.921 | 20.377 |
| 600 | 0.422 | 3.23 | 3.00 | 4.80 | 12.07 | 1.038 | 21.545 |
| 700 | 0.426 | 3.42 | 3.19 | 4.99 | 12.63 | 1.162 | 22.353 |
| 800 | 0.429 | 3.56 | 3.32 | 5.12 | 13.02 | 1.290 | 22.929 |
| 900 | 0.431 | 3.65 | 3.42 | 5.22 | 13.31 | 1.422 | 23.353 |
| 1000 | 0.432 | 3.73 | 3.49 | 5.29 | 13.52 | 1.556 | 23.674 |

Under 30 K the mesh is too coarse for the few modes that count.

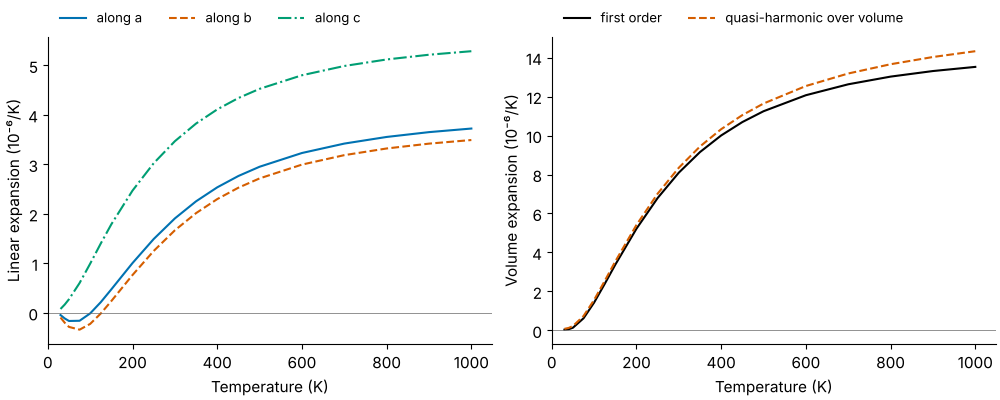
The coefficients of thermal expansion of ordering F2-1, along the conventional cell's axes to first order (left) and of its volume (right). The quasi-harmonic curve ends where its least free energy leaves the volumes in the fit, or at 1,000 K.

#### The quasi-harmonic approximation over volume

At each of these volumes the cell's shape and the atoms were relaxed in the static potential, and the phonons were calculated again. Energies are in meV per atom, the static one being measured from the static minimum.

| Change (%) | Volume (Å³/atom) | Static energy | Static pressure (GPa) | Lowest mode (THz) | Mean (THz) | Phonons' free energy at 0 K | 300 K | 600 K | 900 K | In the fit |
| --- | --- | --- | --- | --- | --- | --- | --- | --- | --- | --- |
| −3.5 | 11.737 | 5.00 | 3.842 | 0.26 | 15.346 | 95.20 | 74.43 | 5.99 | −96.25 | yes |
| −2.0 | 11.920 | 1.60 | 2.136 | 0.27 | 15.227 | 94.46 | 73.56 | 4.73 | −97.97 | yes |
| −1.0 | 12.041 | 0.40 | 1.047 | 0.27 | 15.148 | 93.97 | 72.99 | 3.91 | −99.10 | yes |
| 0.0 | 12.163 | 0.00 | 0.000 | 0.27 | 15.070 | 93.48 | 72.43 | 3.10 | −100.21 | yes |
| 1.0 | 12.284 | 0.38 | −1.005 | 0.28 | 14.992 | 93.00 | 71.86 | 2.29 | −101.31 | yes |
| 2.0 | 12.406 | 1.51 | −1.966 | 0.29 | 14.916 | 92.53 | 71.31 | 1.50 | −102.40 | yes |
| 3.5 | 12.588 | 4.54 | −3.324 | 0.29 | 14.805 | 91.84 | 70.49 | 0.32 | −104.02 | yes |
| 5.0 | 12.771 | 9.05 | −4.581 | 0.31 | 14.696 | 91.16 | 69.68 | −0.86 | −105.64 | yes |
| 7.0 | 13.014 | 17.18 | −6.098 | 0.31 | 14.555 | 90.29 | 68.61 | −2.43 | −107.81 | yes |
| 9.5 | 13.318 | 30.35 | −7.741 | 0.31 | 14.389 | 89.26 | 67.29 | −4.43 | −110.59 | yes |

The static energy is fitted by a third-order Birch–Murnaghan curve, which gives the calculated pressures within 0.07 GPa, and the phonons' free energy by a parabola, which misses it at 300 K by at most 0.009 meV per atom. Their sum F is least at the equilibrium volume. There B = V·∂²F/∂V², α = (∂s/∂V)/B with s the entropy, and Cp = Cv + T·V·B·α².

| T (K) | Volume (Å³/atom) | B (GPa) | α volume (10⁻⁶/K) | The same to first order | Cp (J/(K mol of atoms)) |
| --- | --- | --- | --- | --- | --- |
| 0 | 12.2363 | 101.2 | 0.0 | 0.0 | 0.000 |
| 50 | 12.2363 | 101.2 | 0.2 | 0.1 | 2.106 |
| 75 | 12.2363 | 101.1 | 0.7 | 0.6 | 4.009 |
| 100 | 12.2367 | 101.1 | 1.6 | 1.4 | 5.880 |
| 125 | 12.2375 | 101.0 | 2.5 | 2.4 | 7.636 |
| 150 | 12.2383 | 100.9 | 3.5 | 3.4 | 9.239 |
| 200 | 12.2411 | 100.8 | 5.4 | 5.2 | 11.989 |
| 250 | 12.2450 | 100.6 | 7.0 | 6.8 | 14.216 |
| 300 | 12.2494 | 100.4 | 8.3 | 8.1 | 16.022 |
| 350 | 12.2549 | 100.1 | 9.4 | 9.2 | 17.484 |
| 400 | 12.2612 | 99.9 | 10.3 | 10.0 | 18.667 |
| 450 | 12.2676 | 99.7 | 11.0 | 10.7 | 19.626 |
| 500 | 12.2747 | 99.4 | 11.6 | 11.2 | 20.406 |
| 600 | 12.2893 | 98.9 | 12.5 | 12.1 | 21.571 |
| 700 | 12.3055 | 98.4 | 13.2 | 12.6 | 22.376 |
| 800 | 12.3217 | 97.9 | 13.7 | 13.0 | 22.950 |
| 900 | 12.3391 | 97.3 | 14.0 | 13.3 | 23.373 |
| 1000 | 12.3565 | 96.8 | 14.3 | 13.5 | 23.692 |

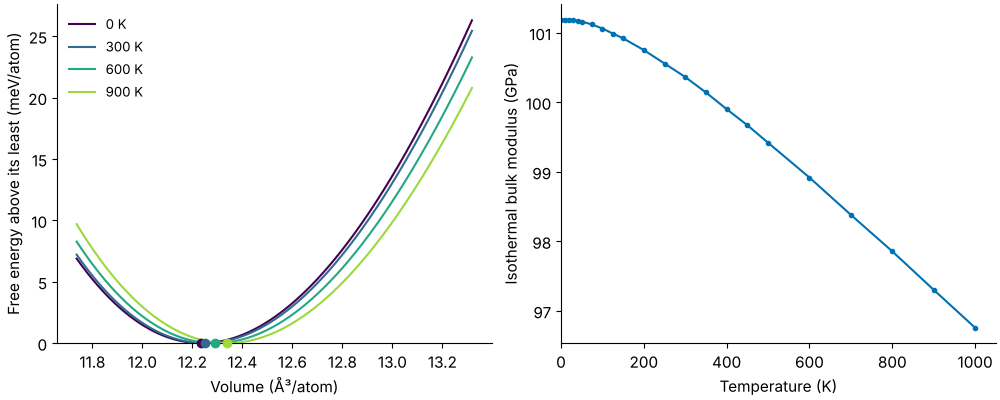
The fitted quasi-harmonic free energy of ordering F2-1 against volume, each curve measured from its own lowest value, with a dot on each minimum that lies inside the range (left). The bulk modulus is the curvature at the minimum (right).

#### Error bars

The first-order calculation was repeated with a supercell of 1332 atoms, a mesh of 6×6×4 and strains of ±1.0%. Its lowest mode is 0.28i THz. At 300 K the two runs give the following.

| Run | α along a (10⁻⁶/K) | along b | along c | α volume | γ = αBV/Cv | Static B (GPa) | Cp (J/(K mol of atoms)) | Entropy (J/(K mol of atoms)) |
| --- | --- | --- | --- | --- | --- | --- | --- | --- |
| Main | 1.91 | 1.67 | 3.47 | 8.09 | 0.38 | 102.62 | 15.99 | 15.29 |
| Repeated | 2.03 | 1.80 | 3.38 | 8.35 | 0.39 | 102.64 | 15.99 | 15.29 |

The fit over volume was repeated without an outer volume.

| Fit | B (GPa) | α volume (10⁻⁶/K) |
| --- | --- | --- |
| All volumes | 100.36 | 8.35 |
| Without the smallest | 101.10 | 8.11 |
| Without the largest | 100.34 | 8.37 |

The potential was tested against r²SCAN+rVV10 in a cell of 36 atoms of ordering F2-1, at rest and with every atom moved at random by about 0.06 Å along each axis, one way and then the opposite way. The part of the forces that changes sign is harmonic, and the part that keeps its sign is anharmonic.

| Part | DFT's rms force (eV/Å) | The potential's over DFT's, by least squares | Rms miss |
| --- | --- | --- | --- |
| Harmonic | 2.0266 | 1.00 | 2% |
| Anharmonic | 0.4926 | 1.02 | 3% |

Scaling each set of constants to match DFT gives a further row. The expansion goes as the cubic constants over the square of the harmonic ones, γ as their plain ratio, B as the harmonic ones, and the entropy as −1.5R times their logarithm.

| Value | Source | Arithmetic | Change |
| --- | --- | --- | --- |
| Volume expansion, first order (10⁻⁶/K) | supercell, mesh and strain | 8.35 − 8.09 | 0.26 |
| Volume expansion, first order (10⁻⁶/K) | the two theories | 8.35 − 8.09 | 0.26 |
| Volume expansion, first order (10⁻⁶/K) | the potential against DFT | 8.09 × (1.00²/1.02 − 1) | −0.16 |
| Volume expansion, quasi-harmonic over volume (10⁻⁶/K) | the two theories | 8.09 − 8.35 | −0.26 |
| Volume expansion, quasi-harmonic over volume (10⁻⁶/K) | the fit's range | 8.11 − 8.35 | −0.24 |
| Volume expansion, quasi-harmonic over volume (10⁻⁶/K) | the potential against DFT | 8.35 × (1.00²/1.02 − 1) | −0.16 |
| Grüneisen parameter, αBV/Cv | supercell, mesh and strain | 0.39 − 0.38 | 0.01 |
| Grüneisen parameter, αBV/Cv | the two theories | 0.26 × 0.0471, which is BV/Cv in 10⁶ K | 0.01 |
| Grüneisen parameter, αBV/Cv | the potential against DFT | 0.38 × (1.00/1.02 − 1) | −0.01 |
| Cp (J/(K mol of atoms)) | supercell, mesh and strain | 15.99 − 15.99 | 0.00 |
| Cp (J/(K mol of atoms)) | the expansion's bar | 2 × 0.40/8.98 × 0.02, which is Cp − Cv; 8.98 is the sum of the principal expansions without their signs | 0.00 |
| Vibrational entropy (J/(K mol of atoms)) | supercell, mesh and strain | 15.29 − 15.29 | 0.00 |
| Vibrational entropy (J/(K mol of atoms)) | the potential against DFT | 1.5R × ln 1.00 | 0.00 |
| Static bulk modulus (GPa) | supercell, mesh and strain | 102.64 − 102.62 | 0.02 |
| Static bulk modulus (GPa) | the potential against DFT | 102.62 × (1/1.00 − 1) | 0.00 |
| Bulk modulus, quasi-harmonic over volume (GPa) | the fit's range | 101.10 − 100.36 | 0.74 |
| Bulk modulus, quasi-harmonic over volume (GPa) | the potential against DFT | 100.36 × (1/1.00 − 1) | 0.00 |

A value's bar is the root of the sum of the squares of its changes, and at least one in the last place that is printed.

### Ordering F2-2

The ordering (C2, 18 atoms) was taken from DFT and relaxed again in the learned potential, since phonons need a structure at rest in the forces that are used. Its volume went from 12.289 to 12.158 Å³ per atom, a change of −1.1%, and the furthest that an atom moved within the cell was 0.035 Å. The conventional cell is then a = 9.751, b = 8.939 and c = 5.328 Å, with α = 90.0°, β = 109.5° and γ = 90.0°.

The force constants come from moving each of the 18 atoms of the primitive cell by ±0.02 Å along three axes, in a supercell of 3150 atoms whose shortest repeat is 36.4 Å. On a mesh of 12×8×8 wave vectors, which avoids Γ, the frequencies reach 36.61 THz and average 15.07 THz. The lowest is 0.38 THz, so none is imaginary.

The mesh's modes are spread as follows, per atom of the crystal. Each mode is divided among the elements by their shares of its kinetic energy.

| Frequency (THz) | All | O | Si | Sn | Pb |
| --- | --- | --- | --- | --- | --- |
| 0.00 to 1.22 | 0.0059 | 0.0017 | 0.0010 | 0.0011 | 0.0021 |
| 1.22 to 2.44 | 0.0819 | 0.0200 | 0.0093 | 0.0140 | 0.0386 |
| 2.44 to 3.66 | 0.1603 | 0.0559 | 0.0205 | 0.0224 | 0.0614 |
| 3.66 to 4.88 | 0.2216 | 0.1258 | 0.0346 | 0.0306 | 0.0306 |
| 4.88 to 6.10 | 0.1541 | 0.0762 | 0.0221 | 0.0437 | 0.0121 |
| 6.10 to 7.32 | 0.1499 | 0.1028 | 0.0259 | 0.0168 | 0.0044 |
| 7.32 to 8.54 | 0.1740 | 0.1399 | 0.0249 | 0.0068 | 0.0024 |
| 8.54 to 9.76 | 0.1690 | 0.1369 | 0.0257 | 0.0046 | 0.0018 |
| 9.76 to 10.98 | 0.1359 | 0.1150 | 0.0159 | 0.0032 | 0.0017 |
| 10.98 to 12.20 | 0.2150 | 0.1814 | 0.0256 | 0.0056 | 0.0024 |
| 12.20 to 13.42 | 0.1370 | 0.0927 | 0.0396 | 0.0030 | 0.0018 |
| 13.42 to 14.64 | 0.0807 | 0.0486 | 0.0291 | 0.0020 | 0.0010 |
| 14.64 to 15.87 | 0.1356 | 0.0940 | 0.0356 | 0.0039 | 0.0020 |
| 15.87 to 17.09 | 0.1461 | 0.1048 | 0.0354 | 0.0038 | 0.0022 |
| 17.09 to 18.31 | 0.1312 | 0.1136 | 0.0138 | 0.0028 | 0.0011 |
| 18.31 to 19.53 | 0.0129 | 0.0117 | 0.0008 | 0.0003 | 0.0001 |
| 19.53 to 20.75 | 0.0530 | 0.0269 | 0.0250 | 0.0007 | 0.0003 |
| 20.75 to 21.97 | 0.0658 | 0.0373 | 0.0280 | 0.0004 | 0.0002 |
| 21.97 to 23.19 | 0.0434 | 0.0191 | 0.0241 | 0.0002 | 0.0001 |
| 23.19 to 24.41 | 0.1079 | 0.0519 | 0.0559 | 0.0001 | 0.0000 |
| 24.41 to 25.63 | 0.0637 | 0.0348 | 0.0287 | 0.0001 | 0.0000 |
| 25.63 to 26.85 | 0.0605 | 0.0428 | 0.0176 | 0.0001 | 0.0000 |
| 26.85 to 28.07 | 0.0404 | 0.0279 | 0.0125 | 0.0000 | 0.0000 |
| 28.07 to 29.29 | 0.0132 | 0.0090 | 0.0041 | 0.0000 | 0.0000 |
| 29.29 to 30.51 | 0.0613 | 0.0435 | 0.0177 | 0.0000 | 0.0001 |
| 30.51 to 31.73 | 0.1043 | 0.0741 | 0.0300 | 0.0002 | 0.0000 |
| 31.73 to 32.95 | 0.0761 | 0.0561 | 0.0199 | 0.0001 | 0.0000 |
| 32.95 to 34.17 | 0.1149 | 0.0917 | 0.0230 | 0.0001 | 0.0000 |
| 34.17 to 35.39 | 0.0760 | 0.0579 | 0.0179 | 0.0001 | 0.0000 |
| 35.39 to 36.61 | 0.0085 | 0.0060 | 0.0025 | 0.0000 | 0.0000 |

#### Heat capacity and entropy

With x = hν/kT, a mode adds k·x²eˣ/(eˣ − 1)² to the heat capacity, k[x/(eˣ − 1) − ln(1 − e⁻ˣ)] to the entropy, and hν/2 + kT ln(1 − e⁻ˣ) to the free energy. These are averaged over the mesh, and given per atom. The mean square frequency is 321.41 THz², which corresponds to a Debye temperature of (h/k)·√(5⟨ν²⟩/3) = 1111 K.

| T (K) | Free energy (meV) | Energy (meV) | Entropy (k) | Cv (k) | Cv (J/(g K)) |
| --- | --- | --- | --- | --- | --- |
| 0 | 93.51 | 93.51 | 0.0000 | 0.0000 | 0.0000 |
| 30 | 93.49 | 93.57 | 0.0304 | 0.0872 | 0.0207 |
| 40 | 93.45 | 93.68 | 0.0659 | 0.1654 | 0.0393 |
| 50 | 93.37 | 93.85 | 0.1120 | 0.2525 | 0.0600 |
| 75 | 92.98 | 94.64 | 0.2573 | 0.4800 | 0.1140 |
| 100 | 92.25 | 95.92 | 0.4263 | 0.7039 | 0.1672 |
| 125 | 91.14 | 97.67 | 0.6062 | 0.9142 | 0.2171 |
| 150 | 89.63 | 99.85 | 0.7902 | 1.1064 | 0.2627 |
| 200 | 85.44 | 105.35 | 1.1553 | 1.4363 | 0.3411 |
| 250 | 79.70 | 112.13 | 1.5056 | 1.7035 | 0.4045 |
| 300 | 72.49 | 119.96 | 1.8360 | 1.9200 | 0.4559 |
| 350 | 63.91 | 128.62 | 2.1456 | 2.0952 | 0.4975 |
| 400 | 54.03 | 137.96 | 2.4350 | 2.2367 | 0.5311 |
| 450 | 42.95 | 147.85 | 2.7052 | 2.3511 | 0.5583 |
| 500 | 30.74 | 158.19 | 2.9579 | 2.4441 | 0.5804 |
| 600 | 3.24 | 179.89 | 3.4166 | 2.5823 | 0.6132 |
| 700 | −27.99 | 202.57 | 3.8222 | 2.6771 | 0.6357 |
| 800 | −62.51 | 225.95 | 4.1843 | 2.7441 | 0.6516 |
| 900 | −100.00 | 249.82 | 4.5105 | 2.7928 | 0.6632 |
| 1000 | −140.16 | 274.05 | 4.8067 | 2.8292 | 0.6718 |

#### Stiffness

The cell was strained by ±0.6% in each of the six Voigt directions, with shears as engineering strains, and its atoms were relaxed each time. x, y and z are the Cartesian axes in which the conventional cell's unit vectors are a = (1.000, 0.000, 0.000), b = (0.000, 1.000, 0.000), c = (−0.335, 0.000, 0.942). Stresses are in GPa, and positive in tension.

| Strain | xx | yy | zz | yz | xz | xy | Energy (meV/atom) | Largest shift (Å) |
| --- | --- | --- | --- | --- | --- | --- | --- | --- |
| +xx | 1.058 | 0.454 | 0.272 | 0.000 | 0.020 | 0.000 | 0.243 | 0.015 |
| −xx | −1.111 | −0.469 | −0.276 | 0.000 | −0.014 | 0.000 | 0.251 | 0.015 |
| +yy | 0.452 | 1.010 | 0.366 | 0.000 | −0.014 | 0.000 | 0.230 | 0.015 |
| −yy | −0.470 | −1.017 | −0.368 | 0.000 | 0.014 | 0.000 | 0.232 | 0.015 |
| +zz | 0.267 | 0.362 | 1.230 | 0.000 | −0.093 | 0.000 | 0.281 | 0.013 |
| −zz | −0.281 | −0.371 | −1.252 | 0.000 | 0.084 | 0.000 | 0.285 | 0.013 |
| +yz | 0.002 | −0.001 | 0.000 | 0.281 | 0.000 | −0.025 | 0.064 | 0.008 |
| −yz | 0.002 | 0.000 | 0.000 | −0.281 | 0.000 | 0.025 | 0.064 | 0.008 |
| +xz | 0.015 | −0.016 | −0.092 | 0.000 | 0.337 | 0.000 | 0.077 | 0.008 |
| −xz | −0.019 | 0.013 | 0.084 | 0.000 | −0.346 | 0.000 | 0.079 | 0.008 |
| +xy | −0.005 | −0.004 | 0.000 | −0.025 | −0.001 | 0.459 | 0.105 | 0.005 |
| −xy | −0.005 | −0.004 | 0.000 | 0.025 | −0.001 | −0.459 | 0.105 | 0.005 |

Each column of the stiffness is the difference between two such stresses over 0.012. So C₁₁ = (1.058 − (−1.111))/0.012 = 180.7 GPa. Making the matrix symmetric and giving it the relaxed structure's symmetry changes no entry by more than 0.1 GPa.

| C (GPa) | xx | yy | zz | yz | xz | xy |
| --- | --- | --- | --- | --- | --- | --- |
| xx | 180.7 | 76.9 | 45.7 | 0.0 | 2.8 | 0.0 |
| yy | 76.9 | 168.9 | 61.2 | 0.0 | −2.4 | 0.0 |
| zz | 45.7 | 61.2 | 206.9 | 0.0 | −14.7 | 0.0 |
| yz | 0.0 | 0.0 | 0.0 | 46.8 | 0.0 | −4.2 |
| xz | 2.8 | −2.4 | −14.7 | 0.0 | 57.0 | 0.0 |
| xy | 0.0 | 0.0 | 0.0 | −4.2 | 0.0 | 76.5 |

Its least eigenvalue is 46.3 GPa, so it resists every strain. Its inverse is the compliance S, and one over the sum of S's upper left nine entries is the static bulk modulus under even pressure, 102.3 GPa.

#### Grüneisen parameters

The force constants were calculated again in each of the twelve strained cells. A mode with eigenvector e and angular frequency ω then has γᵢ = −⟨e|∂D/∂εᵢ|e⟩/(2ω²) = −∂ln ω/∂εᵢ, where D is the dynamical matrix, and its volume parameter is the mean of γ along x, y and z. The optical modes at Γ are these. Each tensor is given the relaxed structure's symmetry, since a supercell can have less. Modes within 0.005 THz share their mean. No separate long-range electric term is added to the phonons, so the splitting of longitudinal from transverse optical modes is missing at Γ and rough near it.

| Mode | THz | Mostly | γ xx | γ yy | γ zz | γ volume |
| --- | --- | --- | --- | --- | --- | --- |
| 4 | 3.21 | Pb 44% | −0.98 | 1.06 | −0.12 | −0.01 |
| 5 | 3.42 | O 45% | −0.32 | −2.50 | −1.29 | −1.37 |
| 6 | 3.62 | O 74% | 1.90 | −0.32 | −3.52 | −0.65 |
| 7 | 3.72 | O 52% | 0.24 | 1.16 | −1.82 | −0.14 |
| 8 | 4.19 | O 63% | 0.00 | 1.66 | −0.15 | 0.50 |
| 9 | 4.64 | O 43% | 0.90 | −0.54 | −0.18 | 0.06 |
| 10 | 4.95 | O 57% | 0.21 | 1.06 | −0.01 | 0.42 |
| 11 | 5.03 | O 58% | 0.00 | −0.47 | 0.48 | 0.01 |
| 12 | 5.84 | O 49% | 0.05 | 1.12 | −0.17 | 0.33 |
| 13 | 6.37 | O 70% | 1.59 | 0.53 | 1.76 | 1.29 |
| 14 | 6.52 | O 48% | −0.98 | −0.03 | 0.82 | −0.06 |
| 15 | 6.73 | O 86% | −0.24 | 0.53 | −0.52 | −0.08 |
| 16 | 7.78 | O 91% | −0.58 | −0.08 | −0.49 | −0.38 |
| 17 | 8.64 | O 83% | 0.63 | 0.50 | 0.82 | 0.65 |
| 18 | 9.10 | O 80% | 0.81 | 1.01 | 0.81 | 0.88 |
| 19 | 9.19 | O 86% | 0.87 | 0.77 | 1.15 | 0.93 |
| 20 | 9.99 | O 89% | 0.63 | 0.80 | 0.29 | 0.57 |
| 21 | 10.31 | O 87% | 0.03 | 0.30 | 0.35 | 0.23 |
| 22 | 11.05 | O 85% | 0.49 | 0.82 | 0.91 | 0.74 |
| 23 | 11.10 | O 83% | 0.49 | 0.21 | 0.34 | 0.35 |
| 24 | 11.46 | O 87% | 0.52 | 0.69 | 0.67 | 0.62 |
| 25 | 11.48 | O 77% | 1.25 | 0.89 | 0.13 | 0.76 |
| 26 | 11.61 | O 86% | 0.41 | 0.57 | 0.52 | 0.50 |
| 27 | 11.71 | O 71% | 0.52 | 1.17 | 0.16 | 0.62 |
| 28 | 12.24 | O 80% | 1.40 | 1.44 | 0.20 | 1.01 |
| 29 | 13.62 | Si 49% | 0.63 | 0.89 | −0.19 | 0.44 |
| 30 | 13.76 | O 66% | 0.42 | 0.53 | 0.07 | 0.34 |
| 31 | 14.51 | O 78% | 0.89 | 0.84 | 0.10 | 0.61 |
| 32 | 14.96 | O 79% | 1.02 | 1.17 | 0.45 | 0.88 |
| 33 | 15.17 | O 66% | 1.13 | 0.67 | 0.31 | 0.70 |
| 34 | 16.65 | O 80% | 0.82 | 0.71 | 0.81 | 0.78 |
| 35 | 16.81 | O 61% | 0.31 | 0.03 | 0.48 | 0.27 |
| 36 | 16.97 | O 66% | 0.10 | 0.43 | 0.61 | 0.38 |
| 37 | 17.69 | O 80% | 0.37 | 0.43 | 0.59 | 0.46 |
| 38 | 17.87 | O 96% | 0.54 | 0.27 | 0.68 | 0.50 |
| 39 | 19.49 | O 53% | 0.13 | 0.51 | 1.14 | 0.60 |
| 40 | 20.68 | O 64% | 0.62 | 0.37 | 1.11 | 0.70 |
| 41 | 23.74 | O 73% | 1.53 | 1.10 | 0.61 | 1.08 |
| 42 | 24.27 | O 68% | 1.19 | 0.91 | 0.49 | 0.86 |
| 43 | 24.38 | Si 86% | 0.14 | 0.35 | 0.76 | 0.41 |
| 44 | 24.45 | Si 82% | 0.29 | 0.36 | 0.61 | 0.42 |
| 45 | 25.65 | O 75% | 0.94 | 0.68 | 0.65 | 0.76 |
| 46 | 27.41 | O 66% | 1.00 | 0.58 | 0.43 | 0.67 |
| 47 | 29.68 | O 72% | 0.53 | 0.58 | 0.24 | 0.45 |
| 48 | 30.47 | O 75% | 0.49 | 0.35 | 0.14 | 0.33 |
| 49 | 31.41 | O 71% | 0.49 | 0.71 | 0.26 | 0.48 |
| 50 | 31.84 | O 74% | 0.54 | 0.60 | 0.29 | 0.48 |
| 51 | 32.24 | O 74% | 0.07 | 0.24 | 0.98 | 0.43 |
| 52 | 32.38 | O 74% | 0.16 | 0.24 | 0.97 | 0.46 |
| 53 | 33.79 | O 86% | 0.11 | 0.14 | 1.15 | 0.47 |
| 54 | 33.85 | O 86% | 0.04 | 0.14 | 1.17 | 0.45 |

Over the whole mesh, with the branches numbered by frequency at each wave vector:

| Branch | Range (THz) | Mean γ | Its standard deviation | Heat capacity at 300 K (k) | Mostly |
| --- | --- | --- | --- | --- | --- |
| 1 | 0.38 to 2.83 | −0.14 | 0.50 | 0.992 | Pb 49% |
| 2 | 0.44 to 3.04 | −0.09 | 0.61 | 0.989 | Pb 47% |
| 3 | 0.73 to 3.37 | −0.03 | 0.45 | 0.983 | Pb 50% |
| 4 | 2.79 to 3.71 | −0.20 | 0.31 | 0.977 | O 40% |
| 5 | 3.21 to 4.06 | 0.03 | 0.44 | 0.971 | O 49% |
| 6 | 3.50 to 4.31 | 0.11 | 0.32 | 0.967 | O 54% |
| 7 | 3.76 to 4.64 | −0.16 | 0.32 | 0.962 | O 59% |
| 8 | 4.06 to 5.07 | 0.04 | 0.32 | 0.955 | O 60% |
| 9 | 4.48 to 5.59 | 0.17 | 0.25 | 0.948 | O 54% |
| 10 | 4.71 to 6.00 | 0.33 | 0.21 | 0.942 | O 52% |
| 11 | 5.11 to 6.80 | 0.31 | 0.18 | 0.929 | O 56% |
| 12 | 5.66 to 6.93 | 0.46 | 0.18 | 0.922 | O 56% |
| 13 | 5.98 to 7.33 | 0.36 | 0.24 | 0.909 | O 66% |
| 14 | 6.65 to 7.72 | 0.27 | 0.19 | 0.895 | O 72% |
| 15 | 6.75 to 8.22 | 0.29 | 0.21 | 0.887 | O 77% |
| 16 | 7.49 to 8.43 | 0.20 | 0.27 | 0.877 | O 82% |
| 17 | 7.89 to 8.72 | 0.54 | 0.10 | 0.863 | O 84% |
| 18 | 8.30 to 9.40 | 0.61 | 0.15 | 0.849 | O 81% |
| 19 | 8.54 to 9.57 | 0.59 | 0.15 | 0.840 | O 81% |
| 20 | 9.02 to 10.05 | 0.51 | 0.13 | 0.828 | O 81% |
| 21 | 9.21 to 10.62 | 0.36 | 0.09 | 0.811 | O 85% |
| 22 | 9.62 to 11.08 | 0.53 | 0.17 | 0.794 | O 83% |
| 23 | 10.65 to 11.18 | 0.70 | 0.14 | 0.779 | O 85% |
| 24 | 10.91 to 11.57 | 0.69 | 0.09 | 0.767 | O 86% |
| 25 | 11.38 to 11.98 | 0.70 | 0.07 | 0.756 | O 86% |
| 26 | 11.59 to 12.25 | 0.71 | 0.07 | 0.746 | O 84% |
| 27 | 11.75 to 12.88 | 0.70 | 0.09 | 0.731 | O 76% |
| 28 | 12.14 to 13.28 | 0.73 | 0.16 | 0.717 | O 73% |
| 29 | 12.82 to 13.74 | 0.47 | 0.12 | 0.696 | O 57% |
| 30 | 13.23 to 14.06 | 0.41 | 0.12 | 0.679 | O 55% |
| 31 | 14.24 to 15.02 | 0.68 | 0.08 | 0.642 | O 72% |
| 32 | 14.60 to 15.23 | 0.64 | 0.06 | 0.633 | O 69% |
| 33 | 15.06 to 16.35 | 0.74 | 0.06 | 0.607 | O 70% |
| 34 | 15.83 to 16.73 | 0.74 | 0.11 | 0.583 | O 70% |
| 35 | 16.58 to 17.00 | 0.37 | 0.10 | 0.566 | O 74% |
| 36 | 16.81 to 17.48 | 0.35 | 0.07 | 0.554 | O 77% |
| 37 | 17.23 to 17.91 | 0.37 | 0.04 | 0.539 | O 86% |
| 38 | 17.89 to 18.81 | 0.43 | 0.04 | 0.515 | O 90% |
| 39 | 19.55 to 21.24 | 0.63 | 0.05 | 0.446 | Si 50% |
| 40 | 20.66 to 21.68 | 0.66 | 0.04 | 0.419 | O 61% |
| 41 | 21.55 to 23.73 | 0.74 | 0.20 | 0.363 | O 53% |
| 42 | 22.04 to 24.44 | 0.52 | 0.08 | 0.349 | Si 65% |
| 43 | 23.81 to 24.60 | 0.75 | 0.19 | 0.325 | Si 54% |
| 44 | 24.25 to 25.45 | 0.85 | 0.08 | 0.309 | O 63% |
| 45 | 25.62 to 27.02 | 0.77 | 0.01 | 0.275 | O 71% |
| 46 | 26.64 to 29.17 | 0.73 | 0.04 | 0.244 | O 69% |
| 47 | 29.24 to 29.79 | 0.45 | 0.01 | 0.202 | O 71% |
| 48 | 30.29 to 31.16 | 0.48 | 0.08 | 0.182 | O 72% |
| 49 | 30.68 to 31.79 | 0.44 | 0.07 | 0.173 | O 71% |
| 50 | 31.51 to 32.67 | 0.45 | 0.03 | 0.156 | O 73% |
| 51 | 32.36 to 33.83 | 0.38 | 0.03 | 0.141 | O 77% |
| 52 | 32.60 to 34.05 | 0.38 | 0.03 | 0.135 | O 80% |
| 53 | 33.71 to 35.05 | 0.43 | 0.02 | 0.127 | O 81% |
| 54 | 33.93 to 36.61 | 0.41 | 0.02 | 0.116 | O 74% |

#### Expansion to first order

Warming at a fixed cell builds up a thermal pressure, positive in compression, whose slope with temperature is Σ c·γᵢ/V over the modes, where c is a mode's heat capacity. Letting the cell yield turns that into α = S·Σ c·γ/V. At 300 K, Cv = 1.9200 k per atom and V = 12.158 Å³ per atom, so Cv/V = 2.1804 MPa/K.

| Direction | γ, weighted by heat capacity | Thermal pressure's slope (MPa/K) | α (10⁻⁶/K) |
| --- | --- | --- | --- |
| xx | 0.465 | 1.013 | 3.72 |
| yy | 0.485 | 1.058 | 4.66 |
| zz | 0.189 | 0.412 | −0.32 |
| yz | 0.000 | 0.000 | 0.00 |
| xz | −0.038 | −0.082 | −1.52 |
| xy | 0.000 | 0.000 | 0.00 |

The first three add up to a volume coefficient of 8.1×10⁻⁶/K, and the shears are engineering strains. The tensor's principal values are −0.5, 3.9, 4.7×10⁻⁶/K. Zero-point motion alone swells the static cell by 0.62% in volume. The heat capacity at constant pressure adds T·V·α·C·α, which is 0.0023 k per atom at 300 K.

| T (K) | γ = αBV/Cv | α along a (10⁻⁶/K) | along b | along c | α volume | Volume over the static one (%) | Cp (J/(K mol of atoms)) |
| --- | --- | --- | --- | --- | --- | --- | --- |
| 30 | −0.011 | 0.32 | −0.04 | −0.24 | −0.01 | 0.620 | 0.725 |
| 40 | −0.009 | 0.49 | 0.06 | −0.45 | −0.02 | 0.620 | 1.375 |
| 50 | 0.017 | 0.66 | 0.22 | −0.62 | 0.05 | 0.620 | 2.099 |
| 75 | 0.100 | 1.02 | 0.76 | −0.84 | 0.53 | 0.620 | 3.991 |
| 100 | 0.173 | 1.36 | 1.38 | −0.83 | 1.35 | 0.623 | 5.853 |
| 125 | 0.229 | 1.71 | 2.00 | −0.71 | 2.32 | 0.627 | 7.602 |
| 150 | 0.270 | 2.05 | 2.56 | −0.54 | 3.32 | 0.634 | 9.202 |
| 200 | 0.325 | 2.70 | 3.49 | −0.15 | 5.18 | 0.656 | 11.949 |
| 250 | 0.358 | 3.26 | 4.16 | 0.25 | 6.77 | 0.686 | 14.176 |
| 300 | 0.378 | 3.72 | 4.66 | 0.61 | 8.07 | 0.723 | 15.983 |
| 350 | 0.392 | 4.09 | 5.04 | 0.94 | 9.13 | 0.766 | 17.447 |
| 400 | 0.402 | 4.39 | 5.32 | 1.22 | 9.98 | 0.814 | 18.633 |
| 450 | 0.409 | 4.62 | 5.54 | 1.45 | 10.67 | 0.865 | 19.594 |
| 500 | 0.414 | 4.80 | 5.72 | 1.65 | 11.23 | 0.920 | 20.376 |
| 600 | 0.420 | 5.08 | 5.96 | 1.95 | 12.05 | 1.037 | 21.545 |
| 700 | 0.424 | 5.26 | 6.13 | 2.16 | 12.61 | 1.160 | 22.353 |
| 800 | 0.427 | 5.38 | 6.24 | 2.31 | 13.00 | 1.288 | 22.929 |
| 900 | 0.428 | 5.47 | 6.32 | 2.42 | 13.29 | 1.420 | 23.353 |
| 1000 | 0.430 | 5.54 | 6.38 | 2.51 | 13.50 | 1.554 | 23.674 |

Under 30 K the mesh is too coarse for the few modes that count.

#### The quasi-harmonic approximation over volume

At each of these volumes the cell's shape and the atoms were relaxed in the static potential, and the phonons were calculated again. Energies are in meV per atom, the static one being measured from the static minimum.

| Change (%) | Volume (Å³/atom) | Static energy | Static pressure (GPa) | Lowest mode (THz) | Mean (THz) | Phonons' free energy at 0 K | 300 K | 600 K | 900 K | In the fit |
| --- | --- | --- | --- | --- | --- | --- | --- | --- | --- | --- |
| −3.5 | 11.732 | 4.98 | 3.831 | 0.39 | 15.350 | 95.22 | 74.49 | 6.12 | −96.05 | yes |
| −2.0 | 11.914 | 1.59 | 2.128 | 0.38 | 15.230 | 94.48 | 73.62 | 4.86 | −97.78 | yes |
| −1.0 | 12.036 | 0.39 | 1.044 | 0.38 | 15.151 | 93.99 | 73.05 | 4.04 | −98.90 | yes |
| 0.0 | 12.158 | 0.00 | 0.000 | 0.37 | 15.073 | 93.51 | 72.49 | 3.24 | −100.00 | yes |
| 1.0 | 12.279 | 0.38 | −1.001 | 0.37 | 14.996 | 93.03 | 71.93 | 2.43 | −101.11 | yes |
| 2.0 | 12.401 | 1.51 | −1.959 | 0.36 | 14.920 | 92.56 | 71.38 | 1.63 | −102.20 | yes |
| 3.5 | 12.583 | 4.52 | −3.312 | 0.35 | 14.808 | 91.86 | 70.55 | 0.45 | −103.83 | yes |
| 5.0 | 12.765 | 9.01 | −4.567 | 0.34 | 14.699 | 91.19 | 69.75 | −0.73 | −105.44 | yes |
| 7.0 | 13.009 | 17.12 | −6.086 | 0.33 | 14.559 | 90.31 | 68.68 | −2.29 | −107.60 | yes |
| 9.5 | 13.313 | 30.28 | −7.744 | 0.29 | 14.390 | 89.27 | 67.35 | −4.30 | −110.40 | yes |

The static energy is fitted by a third-order Birch–Murnaghan curve, which gives the calculated pressures within 0.06 GPa, and the phonons' free energy by a parabola, which misses it at 300 K by at most 0.012 meV per atom. Their sum F is least at the equilibrium volume. There B = V·∂²F/∂V², α = (∂s/∂V)/B with s the entropy, and Cp = Cv + T·V·B·α².

| T (K) | Volume (Å³/atom) | B (GPa) | α volume (10⁻⁶/K) | The same to first order | Cp (J/(K mol of atoms)) |
| --- | --- | --- | --- | --- | --- |
| 0 | 12.2315 | 100.8 | 0.0 | 0.0 | 0.000 |
| 50 | 12.2315 | 100.8 | 0.2 | 0.0 | 2.100 |
| 75 | 12.2315 | 100.7 | 0.7 | 0.5 | 3.999 |
| 100 | 12.2319 | 100.7 | 1.5 | 1.4 | 5.868 |
| 125 | 12.2327 | 100.6 | 2.5 | 2.3 | 7.623 |
| 150 | 12.2335 | 100.5 | 3.5 | 3.3 | 9.228 |
| 200 | 12.2363 | 100.4 | 5.4 | 5.2 | 11.980 |
| 250 | 12.2402 | 100.2 | 7.1 | 6.8 | 14.210 |
| 300 | 12.2450 | 100.0 | 8.4 | 8.1 | 16.018 |
| 350 | 12.2505 | 99.8 | 9.5 | 9.1 | 17.482 |
| 400 | 12.2564 | 99.5 | 10.4 | 10.0 | 18.666 |
| 450 | 12.2631 | 99.3 | 11.1 | 10.7 | 19.625 |
| 500 | 12.2699 | 99.1 | 11.7 | 11.2 | 20.406 |
| 600 | 12.2849 | 98.6 | 12.6 | 12.0 | 21.572 |
| 700 | 12.3011 | 98.0 | 13.2 | 12.6 | 22.377 |
| 800 | 12.3177 | 97.5 | 13.7 | 13.0 | 22.951 |
| 900 | 12.3347 | 97.0 | 14.1 | 13.3 | 23.374 |
| 1000 | 12.3520 | 96.4 | 14.4 | 13.5 | 23.693 |

#### Error bars

The first-order calculation was repeated with a supercell of 1530 atoms, a mesh of 8×6×6 and strains of ±1.0%. Its lowest mode is 0.44 THz. At 300 K the two runs give the following.

| Run | α along a (10⁻⁶/K) | along b | along c | α volume | γ = αBV/Cv | Static B (GPa) | Cp (J/(K mol of atoms)) | Entropy (J/(K mol of atoms)) |
| --- | --- | --- | --- | --- | --- | --- | --- | --- |
| Main | 3.72 | 4.66 | 0.61 | 8.07 | 0.38 | 102.25 | 15.98 | 15.27 |
| Repeated | 3.80 | 4.62 | 0.66 | 8.12 | 0.38 | 102.23 | 15.98 | 15.27 |

The fit over volume was repeated without an outer volume.

| Fit | B (GPa) | α volume (10⁻⁶/K) |
| --- | --- | --- |
| All volumes | 99.97 | 8.39 |
| Without the smallest | 100.60 | 8.17 |
| Without the largest | 100.00 | 8.41 |

The potential was tested against r²SCAN+rVV10 in a cell of 18 atoms of ordering F2-2, at rest and with every atom moved at random by about 0.06 Å along each axis, one way and then the opposite way. The part of the forces that changes sign is harmonic, and the part that keeps its sign is anharmonic.

| Part | DFT's rms force (eV/Å) | The potential's over DFT's, by least squares | Rms miss |
| --- | --- | --- | --- |
| Harmonic | 2.8376 | 1.00 | 2% |
| Anharmonic | 0.9960 | 1.02 | 3% |

Scaling each set of constants to match DFT gives a further row. The expansion goes as the cubic constants over the square of the harmonic ones, γ as their plain ratio, B as the harmonic ones, and the entropy as −1.5R times their logarithm.

| Value | Source | Arithmetic | Change |
| --- | --- | --- | --- |
| Volume expansion, first order (10⁻⁶/K) | supercell, mesh and strain | 8.12 − 8.07 | 0.05 |
| Volume expansion, first order (10⁻⁶/K) | the two theories | 8.39 − 8.07 | 0.32 |
| Volume expansion, first order (10⁻⁶/K) | the potential against DFT | 8.07 × (1.00²/1.02 − 1) | −0.16 |
| Volume expansion, quasi-harmonic over volume (10⁻⁶/K) | the two theories | 8.07 − 8.39 | −0.32 |
| Volume expansion, quasi-harmonic over volume (10⁻⁶/K) | the fit's range | 8.17 − 8.39 | −0.22 |
| Volume expansion, quasi-harmonic over volume (10⁻⁶/K) | the potential against DFT | 8.39 × (1.00²/1.02 − 1) | −0.16 |
| Grüneisen parameter, αBV/Cv | supercell, mesh and strain | 0.38 − 0.38 | 0.00 |
| Grüneisen parameter, αBV/Cv | the two theories | 0.32 × 0.0469, which is BV/Cv in 10⁶ K | 0.02 |
| Grüneisen parameter, αBV/Cv | the potential against DFT | 0.38 × (1.00/1.02 − 1) | −0.01 |
| Cp (J/(K mol of atoms)) | supercell, mesh and strain | 15.98 − 15.98 | 0.00 |
| Cp (J/(K mol of atoms)) | the expansion's bar | 2 × 0.36/8.98 × 0.02, which is Cp − Cv; 8.98 is the sum of the principal expansions without their signs | 0.00 |
| Vibrational entropy (J/(K mol of atoms)) | supercell, mesh and strain | 15.27 − 15.27 | 0.00 |
| Vibrational entropy (J/(K mol of atoms)) | the potential against DFT | 1.5R × ln 1.00 | 0.00 |
| Static bulk modulus (GPa) | supercell, mesh and strain | 102.23 − 102.25 | −0.02 |
| Static bulk modulus (GPa) | the potential against DFT | 102.25 × (1/1.00 − 1) | 0.00 |
| Bulk modulus, quasi-harmonic over volume (GPa) | the fit's range | 100.60 − 99.97 | 0.63 |
| Bulk modulus, quasi-harmonic over volume (GPa) | the potential against DFT | 99.97 × (1/1.00 − 1) | 0.00 |

A value's bar is the root of the sum of the squares of its changes, and at least one in the last place that is printed.

### The polymorph's values

| At 300 K | Value | Error bar | The bar covers | Spread among orderings |
| --- | --- | --- | --- | --- |
| Volume expansion, first order (10⁻⁶/K) | 8.1 | ±0.4 | supercell, mesh and strain; the two theories; the potential against DFT | 0.0 |
| Volume expansion, quasi-harmonic over volume (10⁻⁶/K) | 8.4 | ±0.4 | the two theories; the fit's range; the potential against DFT | 0.0 |
| Grüneisen parameter, αBV/Cv | 0.38 | ±0.02 | supercell, mesh and strain; the two theories; the potential against DFT | 0.00 |
| Cp (J/(K mol of atoms)) | 15.99 | ±0.01 | supercell, mesh and strain; the expansion's bar | 0.00 |
| Vibrational entropy (J/(K mol of atoms)) | 15.29 | ±0.01 | supercell, mesh and strain; the potential against DFT | 0.01 |
| Static bulk modulus (GPa) | 102.6 | ±0.1 | supercell, mesh and strain; the potential against DFT | 0.1 |
| Bulk modulus, quasi-harmonic over volume (GPa) | 100.3 | ±0.7 | the fit's range; the potential against DFT | 0.1 |
| Cp (J/(g K)) | 0.457 | ±0.001 | supercell, mesh and strain; the expansion's bar | 0.000 |
| Debye temperature of the hot limit, from the mean square frequency (K) | 1111 | not calculated | nothing | 0 |

The linear expansion of ordering F2-1 at 300 K, to first order and in 10⁻⁶/K, is:

| Run | Along a | Along b | Along c | Least principal value | Middle | Greatest |
| --- | --- | --- | --- | --- | --- | --- |
| Main | 1.9 | 1.7 | 3.5 | −0.4 | 4.1 | 4.4 |
| Repeated with other settings | 2.0 | 1.8 | 3.4 | −0.5 | 4.3 | 4.5 |

Each error bar is the weighted mean of the orderings' own. No bar covers anharmonicity beyond the quasi-harmonic level or the functional's error. The test against DFT enters only as overall ratios of the forces in a fixed cell, and strains nothing, so the potential's error can be far over these bars, most of all in the bulk modulus. No separate long-range electric term is added to the phonons, so the splitting of longitudinal from transverse optical modes is missing at Γ and rough near it. Values above room temperature assume that the phase survives.

## Powder patterns and thermal motion of polymorph F2

DFT here is VASP in r²SCAN+rVV10.

The phonons here are calculated in the learned interatomic potential that was used for the structure search.

A powder pattern is how a laboratory would recognise the phase. The lines' places follow from the cell by Bragg's law, λ = 2d sin θ, and their strengths from the structure factor F = Σ f·exp(−2π² g·U·g)·exp(2πi g·r), summed over the atoms. Here g is the reciprocal vector of length 1/d, r an atom's place, U its tensor of mean square displacements, and f its scattering strength. For X-rays f starts at the atomic number and falls with sin θ/λ, and for neutrons it's a fixed length, which doesn't grow with the atomic number. Both come from standard tables for neutral, natural atoms. The wavelength is set to λ = 1.5406 Å (copper Kα₁) throughout.

Polymorph F2 is an ensemble of orderings. Patterns were simulated for ordering F2-1 (P-1, 36 atoms) and ordering F2-2 (C2, 18 atoms), which stand for 93% and 7% of its weight at 300 K, each for itself and for any uncalculated orderings that are assigned to it. The drawn pattern is their sum with those weights. Each is a periodic ordering, so disorder within a crystal isn't included.

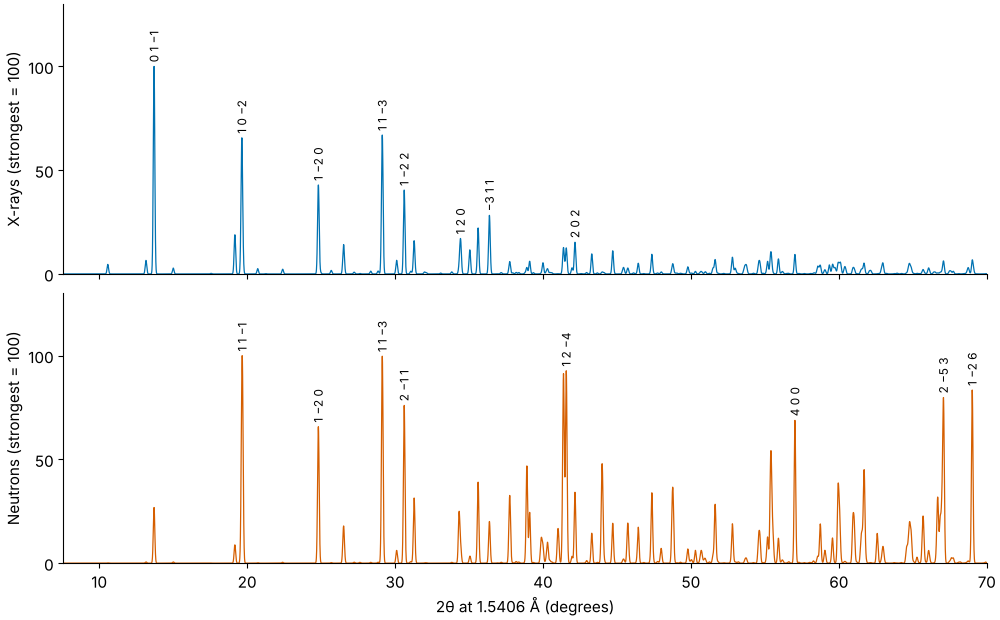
The calculated powder pattern of ordering F2-1 and ordering F2-2, added by their weights as separate crystallites, for X-rays (top) and neutrons (bottom). Lines are given a full width of 0.12°, and some strong peaks are labelled, in the conventional cell of ordering F2-1, by the reflection that adds the most at their top.

### Ordering F2-1

DFT's static cell, in P-1, has a = 7.421, b = 7.430 and c = 9.490 Å, with α = 102.8°, β = 110.5° and γ = 105.5°. The thermal strain comes from the learned potential's phonons in twelve strained cells. To first order it is the elastic compliance times Σ E·γ/V, where E is a mode's energy with its zero-point part, γ its Grüneisen tensor and V the volume. At 300 K that gives 0.22%, 0.21% and 0.27% along a, b and c. The cell then has a = 7.438, b = 7.446 and c = 9.515 Å, with α = 102.9°, β = 110.4° and γ = 105.5°, which is 0.7% larger in volume. The fractional coordinates are left as DFT's.

#### Thermal motion

An atom of mass m has U = Σ E·e·e*/(m·ω²), averaged over the mesh's wave vectors and summed over the branches, where E is a mode's energy with its zero-point part and e the atom's part of its eigenvector. These come from the learned potential's harmonic phonons, on a mesh of 8×8×6. A finite mesh misses a little of the longest waves' motion. At 300 K the distinct sites have the following, in Å², with B = 8π²U for the mean.

| Element and Wyckoff letter | x | y | z | Least U | Middle | Greatest | Mean U | B |
| --- | --- | --- | --- | --- | --- | --- | --- | --- |
| O i | 0.4147 | 0.4182 | 0.3216 | 0.0044 | 0.0087 | 0.0156 | 0.0096 | 0.76 |
| O i | 0.8902 | 0.1483 | 0.5527 | 0.0040 | 0.0091 | 0.0131 | 0.0087 | 0.69 |
| O i | 0.4476 | 0.6526 | 0.9556 | 0.0041 | 0.0055 | 0.0084 | 0.0060 | 0.47 |
| O i | 0.3145 | 0.7682 | 0.2092 | 0.0039 | 0.0053 | 0.0078 | 0.0057 | 0.45 |
| O i | 0.5512 | 0.8587 | 0.5442 | 0.0039 | 0.0049 | 0.0073 | 0.0054 | 0.42 |
| O i | 0.6954 | 0.7525 | 0.2984 | 0.0040 | 0.0053 | 0.0076 | 0.0056 | 0.44 |
| O i | 0.8704 | 0.7438 | 0.5877 | 0.0045 | 0.0065 | 0.0132 | 0.0080 | 0.64 |
| O i | 0.8393 | 0.9587 | 0.8381 | 0.0046 | 0.0063 | 0.0133 | 0.0081 | 0.64 |
| O i | 0.1306 | 0.7612 | 0.9122 | 0.0044 | 0.0067 | 0.0135 | 0.0082 | 0.65 |
| O i | 0.1475 | 0.5233 | 0.6631 | 0.0044 | 0.0070 | 0.0130 | 0.0082 | 0.64 |
| O i | 0.6056 | 0.0967 | 0.2043 | 0.0040 | 0.0095 | 0.0134 | 0.0090 | 0.71 |
| O i | 0.0932 | 0.3385 | 0.9330 | 0.0044 | 0.0088 | 0.0166 | 0.0099 | 0.78 |
| Si i | 0.1218 | 0.8095 | 0.0841 | 0.0036 | 0.0042 | 0.0059 | 0.0046 | 0.36 |
| Si i | 0.2766 | 0.7143 | 0.8278 | 0.0035 | 0.0041 | 0.0057 | 0.0045 | 0.35 |
| Si i | 0.7145 | 0.7822 | 0.6630 | 0.0035 | 0.0042 | 0.0059 | 0.0045 | 0.36 |
| Si i | 0.8882 | 0.7061 | 0.4186 | 0.0034 | 0.0041 | 0.0057 | 0.0044 | 0.35 |
| Sn i | 0.6121 | 0.9865 | 0.3759 | 0.0037 | 0.0038 | 0.0043 | 0.0039 | 0.31 |
| Pb i | 0.3801 | 0.5051 | 0.1252 | 0.0041 | 0.0045 | 0.0047 | 0.0044 | 0.35 |

| T (K) | Mean U of O | Mean U of Si | Mean U of Sn | Mean U of Pb |
| --- | --- | --- | --- | --- |
| 0 | 0.0031 | 0.0016 | 0.0009 | 0.0008 |
| 100 | 0.0039 | 0.0022 | 0.0016 | 0.0016 |
| 200 | 0.0057 | 0.0033 | 0.0027 | 0.0030 |
| 300 | 0.0077 | 0.0045 | 0.0039 | 0.0044 |
| 400 | 0.0098 | 0.0057 | 0.0052 | 0.0059 |
| 600 | 0.0143 | 0.0084 | 0.0077 | 0.0088 |
| 900 | 0.0211 | 0.0123 | 0.0115 | 0.0131 |

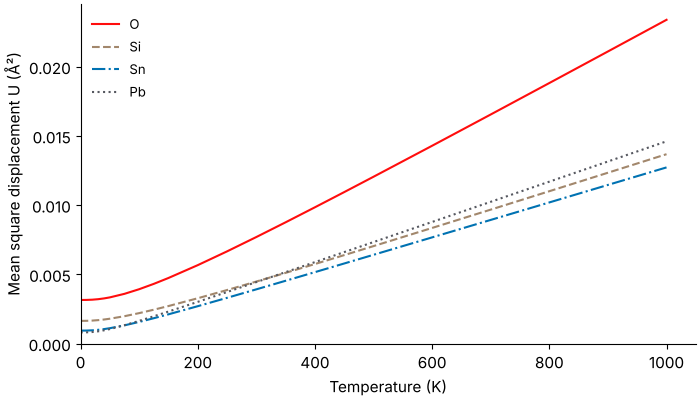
The harmonic mean square displacement along one direction in ordering F2-1, averaged over directions and over each element's atoms. What remains at 0 K is zero-point motion.

#### The strongest X-ray line, worked through

For 0 1 −1, d = 6.4552 Å, so 2θ = 13.71° and sin θ/λ = 0.0775 per Å. Each element's sum is over its atoms in the calculated cell of 36, and holds their phases and thermal factors.

| Element | f (electrons) | Sum, real part | Imaginary part |
| --- | --- | --- | --- |
| O | 7.53 | −0.319 | 0.000 |
| Si | 12.77 | 2.200 | 0.000 |
| Sn | 47.64 | −1.533 | 0.000 |
| Pb | 79.23 | −1.455 | 0.000 |

Adding f times each sum gives |F| = 162.6 electrons. The line's strength is |F|² times the number of equivalent reflections, 2, times the Lorentz and polarisation factor (1 + cos²2θ)/(sin²θ·cos θ) = 137.5. Neutrons have the same form without the factor 1 + cos²2θ.

#### Lines

From 2θ = 3.1° to 70°, 211 distinct reflections reach 1% of the strongest for X-rays or for neutrons. These are the 150 strongest. Reflections that overlap are listed apart.

| h k l | d (Å) | 2θ (°) | Equivalents | X-ray F (electrons) | X-ray strength (strongest = 100) | Neutron F (fm) | Neutron strength (strongest = 100) |
| --- | --- | --- | --- | --- | --- | --- | --- |
| 0 0 1 | 8.3523 | 10.58 | 2 | 39.3 | 9.9 | 1.3 | 0.3 |
| 0 1 0 | 6.7212 | 13.16 | 2 | 58.3 | 14.0 | 3.3 | 1.0 |
| 0 1 −1 | 6.4552 | 13.71 | 2 | 162.6 | 100.0 | 15.9 | 21.6 |
| 1 0 0 | 6.4540 | 13.71 | 2 | 162.4 | 99.7 | 16.0 | 21.7 |
| 1 −1 0 | 5.8989 | 15.01 | 2 | 44.0 | 6.1 | 3.8 | 1.0 |
| 1 −1 1 | 4.6256 | 19.17 | 2 | 141.2 | 37.9 | 18.0 | 14.2 |
| 0 1 1 | 4.5201 | 19.62 | 2 | 183.8 | 61.3 | 32.8 | 45.0 |
| 1 0 −2 | 4.5143 | 19.65 | 2 | 183.4 | 60.8 | 32.8 | 44.8 |
| 1 1 −1 | 4.5050 | 19.69 | 2 | 108.5 | 21.2 | 49.0 | 100.0 |
| 1 0 1 | 4.2843 | 20.72 | 2 | 58.1 | 5.5 | 3.2 | 0.4 |
| 1 −2 0 | 3.5865 | 24.80 | 2 | 195.6 | 42.6 | 45.3 | 54.5 |
| −2 1 1 | 3.5832 | 24.83 | 2 | 196.3 | 42.8 | 45.4 | 54.7 |
| 2 0 −1 | 3.5785 | 24.86 | 2 | 51.3 | 2.9 | 7.2 | 1.4 |
| 1 −2 1 | 3.4654 | 25.69 | 2 | 59.3 | 3.6 | 3.7 | 0.3 |
| 0 2 0 | 3.3606 | 26.50 | 2 | 125.6 | 15.3 | 26.2 | 16.0 |
| 2 0 −2 | 3.3555 | 26.54 | 2 | 126.1 | 15.4 | 25.6 | 15.3 |
| 1 0 −3 | 3.0919 | 28.85 | 2 | 61.2 | 3.0 | 6.2 | 0.8 |
| 1 1 1 | 3.0643 | 29.12 | 2 | 299.5 | 71.1 | 66.0 | 85.4 |
| 1 1 −3 | 3.0610 | 29.15 | 2 | 299.4 | 70.9 | 66.1 | 85.5 |
| 1 0 2 | 2.9667 | 30.10 | 2 | 95.8 | 6.8 | 16.2 | 4.8 |
| 0 1 −3 | 2.9653 | 30.11 | 2 | 93.5 | 6.5 | 16.9 | 5.3 |
| 1 −2 2 | 2.9177 | 30.62 | 2 | 238.8 | 40.6 | 58.6 | 61.3 |
| 2 −1 1 | 2.9174 | 30.62 | 2 | 238.1 | 40.4 | 58.9 | 61.9 |
| 1 2 −2 | 2.8567 | 31.29 | 2 | 153.9 | 16.1 | 38.9 | 25.9 |
| 2 1 −1 | 2.8564 | 31.29 | 2 | 153.7 | 16.1 | 38.5 | 25.4 |
| −1 1 3 | 2.6104 | 34.33 | 2 | 96.7 | 5.2 | 50.9 | 37.4 |
| 1 2 0 | 2.6050 | 34.40 | 2 | 183.0 | 18.5 | 22.4 | 7.2 |
| 2 1 −3 | 2.6016 | 34.45 | 2 | 183.6 | 18.6 | 22.6 | 7.3 |
| −1 2 2 | 2.5591 | 35.04 | 2 | 146.5 | 11.4 | 11.5 | 1.8 |
| −2 1 3 | 2.5569 | 35.07 | 2 | 146.5 | 11.4 | 11.4 | 1.8 |
| −2 2 2 | 2.5187 | 35.62 | 2 | 298.1 | 45.6 | 69.4 | 64.8 |
| 1 −3 1 | 2.4688 | 36.36 | 2 | 247.8 | 30.1 | 36.5 | 17.2 |
| −3 1 1 | 2.4665 | 36.40 | 2 | 248.1 | 30.1 | 36.6 | 17.3 |
| 0 3 −1 | 2.3827 | 37.72 | 2 | 121.4 | 6.7 | 48.6 | 28.6 |
| 3 0 −2 | 2.3797 | 37.77 | 2 | 119.9 | 6.5 | 49.7 | 29.9 |
| 2 −2 2 | 2.3128 | 38.91 | 2 | 120.7 | 6.1 | 81.5 | 76.0 |
| 0 1 3 | 2.3029 | 39.08 | 2 | 123.1 | 6.3 | 41.5 | 19.6 |
| 1 0 −4 | 2.3014 | 39.11 | 2 | 122.3 | 6.2 | 43.2 | 21.2 |
| 0 2 2 | 2.2601 | 39.85 | 2 | 26.2 | 0.3 | 31.2 | 10.7 |
| 2 0 −4 | 2.2571 | 39.91 | 2 | 27.1 | 0.3 | 31.3 | 10.7 |
| 2 2 −2 | 2.2525 | 39.99 | 2 | 167.2 | 11.1 | 33.9 | 12.5 |
| 0 3 0 | 2.2404 | 40.22 | 2 | 68.4 | 1.8 | 16.8 | 3.1 |
| 2 −3 1 | 2.2360 | 40.30 | 2 | 77.7 | 2.4 | 27.4 | 8.1 |
| 3 −2 0 | 2.2351 | 40.32 | 2 | 79.0 | 2.4 | 27.3 | 8.0 |
| −1 3 1 | 2.1999 | 40.99 | 2 | 5.8 | 0.0 | 38.4 | 15.4 |
| −3 1 3 | 2.1970 | 41.05 | 2 | 5.2 | 0.0 | 39.0 | 15.8 |
| −2 3 1 | 2.1806 | 41.37 | 2 | 192.1 | 13.6 | 87.4 | 78.5 |
| −3 2 2 | 2.1792 | 41.40 | 2 | 192.5 | 13.6 | 88.4 | 80.1 |
| 2 1 1 | 2.1716 | 41.55 | 2 | 190.3 | 13.2 | 88.1 | 79.0 |
| 1 2 −4 | 2.1699 | 41.59 | 2 | 191.9 | 13.4 | 89.5 | 81.5 |
| 3 0 0 | 2.1513 | 41.96 | 2 | 91.7 | 3.0 | 16.2 | 2.6 |
| 2 0 2 | 2.1422 | 42.15 | 2 | 212.2 | 15.9 | 54.4 | 29.4 |
| 0 2 −4 | 2.1412 | 42.17 | 2 | 210.2 | 15.6 | 52.5 | 27.4 |
| 0 0 4 | 2.0881 | 43.30 | 2 | 241.8 | 19.4 | 49.7 | 23.4 |
| 1 −3 3 | 2.0576 | 43.97 | 2 | 2.6 | 0.0 | 26.4 | 6.4 |
| 1 3 −1 | 2.0575 | 43.97 | 2 | 55.8 | 1.0 | 64.6 | 38.5 |
| 3 −1 1 | 2.0573 | 43.98 | 2 | 0.1 | 0.0 | 27.4 | 6.9 |
| 3 1 −3 | 2.0551 | 44.03 | 2 | 55.7 | 1.0 | 64.2 | 37.9 |
| 1 3 −3 | 2.0253 | 44.71 | 2 | 190.4 | 11.2 | 41.2 | 15.2 |
| 3 1 −1 | 2.0250 | 44.72 | 2 | 190.9 | 11.3 | 41.2 | 15.2 |
| 0 3 1 | 1.9961 | 45.40 | 2 | 115.9 | 4.0 | 14.6 | 1.8 |
| 3 0 −4 | 1.9930 | 45.47 | 2 | 116.5 | 4.0 | 15.5 | 2.1 |
| 2 2 0 | 1.9834 | 45.71 | 2 | 103.7 | 3.2 | 44.8 | 17.3 |
| 2 2 −4 | 1.9816 | 45.75 | 2 | 105.2 | 3.2 | 45.7 | 18.0 |
| −3 3 1 | 1.9537 | 46.44 | 2 | 195.6 | 10.9 | 59.2 | 29.4 |
| 2 −1 3 | 1.9182 | 47.35 | 2 | 184.2 | 9.2 | 57.5 | 26.8 |
| 1 −2 4 | 1.9179 | 47.36 | 2 | 183.0 | 9.1 | 57.8 | 27.2 |
| 1 1 3 | 1.8953 | 47.96 | 2 | 49.0 | 0.6 | 27.7 | 6.1 |
| 1 1 −5 | 1.8937 | 48.00 | 2 | 51.2 | 0.7 | 28.4 | 6.4 |
| 1 2 2 | 1.8671 | 48.73 | 2 | 156.0 | 6.2 | 69.6 | 37.4 |
| 2 1 −5 | 1.8647 | 48.80 | 2 | 153.8 | 6.0 | 68.2 | 35.8 |
| 1 −4 2 | 1.8306 | 49.77 | 2 | 123.9 | 3.7 | 28.7 | 6.2 |
| −4 1 1 | 1.8291 | 49.81 | 2 | 122.4 | 3.6 | 28.0 | 5.8 |
| 2 −3 3 | 1.8125 | 50.30 | 2 | 72.0 | 1.2 | 25.9 | 4.9 |
| 3 −2 2 | 1.8123 | 50.31 | 2 | 70.4 | 1.2 | 25.7 | 4.8 |
| 1 −4 0 | 1.8002 | 50.67 | 2 | 78.7 | 1.4 | 29.4 | 6.3 |
| −4 1 3 | 1.7978 | 50.74 | 2 | 78.9 | 1.4 | 29.5 | 6.3 |
| 2 3 −3 | 1.7688 | 51.63 | 2 | 177.5 | 7.0 | 58.2 | 23.8 |
| 3 2 −2 | 1.7687 | 51.64 | 2 | 177.5 | 7.0 | 58.4 | 24.0 |
| 2 −4 2 | 1.7327 | 52.79 | 2 | 196.7 | 8.2 | 48.9 | 16.2 |
| 4 −2 0 | 1.7318 | 52.82 | 2 | 196.7 | 8.2 | 48.7 | 16.0 |
| −2 3 3 | 1.7271 | 52.98 | 2 | 118.7 | 3.0 | 8.7 | 0.5 |
| −3 2 4 | 1.7260 | 53.01 | 2 | 118.0 | 2.9 | 7.9 | 0.4 |
| 1 3 1 | 1.7066 | 53.66 | 2 | 160.1 | 5.2 | 20.1 | 2.7 |
| 3 1 −5 | 1.7041 | 53.75 | 2 | 159.8 | 5.2 | 20.9 | 2.9 |
| 0 4 0 | 1.6803 | 54.57 | 2 | 218.9 | 9.4 | 53.5 | 18.4 |
| 4 0 −4 | 1.6777 | 54.66 | 2 | 219.1 | 9.4 | 53.7 | 18.4 |
| 3 −4 0 | 1.6635 | 55.17 | 2 | 186.1 | 6.6 | 41.9 | 11.1 |
| −4 3 1 | 1.6628 | 55.20 | 2 | 185.1 | 6.6 | 41.9 | 11.1 |
| −1 3 3 | 1.6578 | 55.38 | 2 | 262.2 | 13.1 | 92.1 | 53.2 |
| −3 1 5 | 1.6560 | 55.44 | 2 | 261.7 | 13.0 | 91.3 | 52.1 |
| 3 1 1 | 1.6538 | 55.52 | 2 | 47.9 | 0.4 | 41.8 | 10.9 |
| 1 3 −5 | 1.6529 | 55.56 | 2 | 50.2 | 0.5 | 42.4 | 11.2 |
| 3 0 2 | 1.6435 | 55.90 | 2 | 201.1 | 7.5 | 40.5 | 10.2 |
| 0 3 −5 | 1.6429 | 55.92 | 2 | 202.1 | 7.6 | 40.4 | 10.1 |
| 0 4 −4 | 1.6138 | 57.02 | 2 | 232.0 | 9.6 | 97.6 | 57.1 |
| 4 0 0 | 1.6135 | 57.03 | 2 | 232.2 | 9.6 | 97.2 | 56.5 |
| −2 4 2 | 1.5742 | 58.59 | 2 | 139.1 | 3.2 | 16.6 | 1.6 |
| −4 2 4 | 1.5726 | 58.66 | 2 | 139.1 | 3.2 | 17.2 | 1.7 |
| 1 −1 5 | 1.5705 | 58.74 | 2 | 216.5 | 7.8 | 73.1 | 30.6 |
| 3 2 0 | 1.5636 | 59.03 | 2 | 119.3 | 2.3 | 32.1 | 5.9 |
| 2 3 −5 | 1.5625 | 59.07 | 2 | 117.9 | 2.3 | 31.5 | 5.6 |
| 1 4 −4 | 1.5560 | 59.35 | 2 | 167.3 | 4.6 | 1.7 | 0.0 |
| 4 1 −1 | 1.5557 | 59.36 | 2 | 166.4 | 4.5 | 1.1 | 0.0 |
| 3 −4 2 | 1.5509 | 59.56 | 2 | 154.9 | 3.9 | 42.2 | 10.0 |
| 4 −3 1 | 1.5505 | 59.58 | 2 | 156.9 | 4.0 | 42.8 | 10.3 |
| 0 2 4 | 1.5473 | 59.71 | 2 | 143.3 | 3.3 | 4.8 | 0.1 |
| 2 0 −6 | 1.5459 | 59.77 | 2 | 142.0 | 3.2 | 3.5 | 0.1 |
| 3 −3 3 | 1.5419 | 59.95 | 2 | 238.5 | 9.0 | 96.7 | 51.8 |
| −3 4 2 | 1.5400 | 60.03 | 2 | 158.6 | 4.0 | 60.4 | 20.2 |
| −4 3 3 | 1.5392 | 60.06 | 2 | 159.7 | 4.0 | 60.9 | 20.5 |
| 3 −1 3 | 1.5379 | 60.12 | 2 | 161.2 | 4.1 | 14.1 | 1.1 |
| 1 −3 5 | 1.5376 | 60.13 | 2 | 160.4 | 4.1 | 14.2 | 1.1 |
| 2 2 2 | 1.5322 | 60.36 | 2 | 174.3 | 4.8 | 12.9 | 0.9 |
| 2 2 −6 | 1.5305 | 60.44 | 2 | 173.8 | 4.7 | 12.8 | 0.9 |
| −1 4 2 | 1.5190 | 60.94 | 2 | 174.7 | 4.7 | 72.9 | 28.7 |
| −4 1 5 | 1.5169 | 61.04 | 2 | 175.6 | 4.7 | 74.3 | 29.8 |
| 0 3 3 | 1.5067 | 61.49 | 2 | 139.6 | 2.9 | 55.7 | 16.5 |
| 3 0 −6 | 1.5048 | 61.58 | 2 | 139.5 | 2.9 | 55.7 | 16.5 |
| 0 1 5 | 1.5027 | 61.68 | 2 | 165.3 | 4.1 | 61.9 | 20.3 |
| 1 0 −6 | 1.5021 | 61.70 | 2 | 164.9 | 4.1 | 62.7 | 20.8 |
| 3 3 −3 | 1.5017 | 61.72 | 2 | 140.2 | 2.9 | 84.4 | 37.8 |
| 2 0 4 | 1.4833 | 62.57 | 2 | 12.2 | 0.0 | 48.3 | 12.1 |
| 0 2 −6 | 1.4826 | 62.60 | 2 | 10.2 | 0.0 | 48.3 | 12.1 |
| 1 −5 1 | 1.4768 | 62.88 | 2 | 152.6 | 3.3 | 18.7 | 1.8 |
| 2 −5 1 | 1.4750 | 62.96 | 2 | 112.1 | 1.8 | 33.0 | 5.6 |
| −5 1 3 | 1.4750 | 62.97 | 2 | 153.0 | 3.3 | 18.7 | 1.8 |
| 4 −4 0 | 1.4747 | 62.98 | 2 | 174.8 | 4.4 | 23.0 | 2.7 |
| −5 2 2 | 1.4736 | 63.03 | 2 | 113.3 | 1.8 | 32.9 | 5.6 |
| 1 −5 3 | 1.4423 | 64.56 | 2 | 48.5 | 0.3 | 36.2 | 6.5 |
| −5 1 1 | 1.4413 | 64.62 | 2 | 45.4 | 0.3 | 34.5 | 5.9 |
| 2 4 −2 | 1.4397 | 64.69 | 2 | 177.4 | 4.2 | 47.3 | 11.1 |
| 4 2 −4 | 1.4385 | 64.76 | 2 | 176.1 | 4.2 | 45.0 | 10.0 |
| 2 3 1 | 1.4378 | 64.79 | 2 | 193.2 | 5.0 | 62.1 | 19.0 |
| 3 2 −6 | 1.4360 | 64.88 | 2 | 194.7 | 5.1 | 63.8 | 20.1 |
| 0 5 −3 | 1.4209 | 65.66 | 2 | 136.1 | 2.4 | 67.0 | 21.8 |
| 5 0 −2 | 1.4197 | 65.72 | 2 | 137.3 | 2.5 | 67.1 | 21.8 |
| 3 3 −1 | 1.4136 | 66.04 | 2 | 165.5 | 3.5 | 35.1 | 5.9 |
| 3 3 −5 | 1.4126 | 66.09 | 2 | 165.6 | 3.5 | 35.3 | 6.0 |
| 3 −5 1 | 1.4020 | 66.66 | 2 | 64.1 | 0.5 | 79.2 | 29.8 |
| −5 3 1 | 1.4011 | 66.70 | 2 | 62.3 | 0.5 | 79.0 | 29.6 |
| 0 4 2 | 1.3985 | 66.84 | 2 | 112.4 | 1.6 | 83.6 | 33.1 |
| 4 0 −6 | 1.3964 | 66.96 | 2 | 115.1 | 1.7 | 87.2 | 35.9 |
| 2 −5 3 | 1.3946 | 67.05 | 2 | 233.6 | 6.8 | 120.2 | 68.1 |
| 5 −2 0 | 1.3939 | 67.09 | 2 | 233.3 | 6.8 | 121.3 | 69.3 |
| 2 4 −1 | 1.3846 | 67.61 | 2 | 60.7 | 0.5 | 26.9 | 3.4 |
| −3 5 1 | 1.3650 | 68.71 | 2 | 174.8 | 3.6 | 8.3 | 0.3 |
| −5 3 3 | 1.3639 | 68.77 | 2 | 175.1 | 3.6 | 8.5 | 0.3 |
| 2 −1 5 | 1.3599 | 69.00 | 2 | 211.8 | 5.3 | 121.4 | 66.8 |
| 1 −2 6 | 1.3596 | 69.02 | 2 | 215.7 | 5.5 | 125.5 | 71.3 |

### Ordering F2-2

DFT's static cell, in C2, has a = 9.792, b = 8.972 and c = 5.341 Å, with α = 90.0°, β = 109.5° and γ = 90.0°. The thermal strain comes from the learned potential's phonons in twelve strained cells. To first order it is the elastic compliance times Σ E·γ/V, where E is a mode's energy with its zero-point part, γ its Grüneisen tensor and V the volume. At 300 K that gives 0.27%, 0.28% and 0.20% along a, b and c. The cell then has a = 9.818, b = 8.997 and c = 5.352 Å, with α = 90.0°, β = 109.5° and γ = 90.0°, which is 0.7% larger in volume. The fractional coordinates are left as DFT's.

#### Thermal motion

An atom of mass m has U = Σ E·e·e*/(m·ω²), averaged over the mesh's wave vectors and summed over the branches, where E is a mode's energy with its zero-point part and e the atom's part of its eigenvector. These come from the learned potential's harmonic phonons, on a mesh of 12×8×8. A finite mesh misses a little of the longest waves' motion. At 300 K the distinct sites have the following, in Å², with B = 8π²U for the mean.

| Element and Wyckoff letter | x | y | z | Least U | Middle | Greatest | Mean U | B |
| --- | --- | --- | --- | --- | --- | --- | --- | --- |
| O c | 0.6601 | 0.2426 | 0.9343 | 0.0043 | 0.0087 | 0.0159 | 0.0097 | 0.76 |
| O c | 0.6440 | 0.7499 | 0.4362 | 0.0041 | 0.0090 | 0.0130 | 0.0087 | 0.69 |
| O c | 0.3810 | 0.9266 | 0.1067 | 0.0040 | 0.0051 | 0.0075 | 0.0055 | 0.44 |
| O c | 0.3766 | 0.0654 | 0.5857 | 0.0038 | 0.0051 | 0.0079 | 0.0056 | 0.44 |
| O c | 0.8603 | 0.9839 | 0.7919 | 0.0043 | 0.0062 | 0.0130 | 0.0078 | 0.62 |
| O c | 0.8552 | 0.0075 | 0.2885 | 0.0043 | 0.0069 | 0.0135 | 0.0082 | 0.65 |
| Si c | 0.1966 | 0.0802 | 0.4799 | 0.0034 | 0.0040 | 0.0058 | 0.0044 | 0.35 |
| Si c | 0.2018 | 0.9158 | 0.9861 | 0.0035 | 0.0039 | 0.0058 | 0.0044 | 0.35 |
| Sn b | 0.5000 | 0.8861 | 0.5000 | 0.0037 | 0.0040 | 0.0041 | 0.0039 | 0.31 |
| Pb a | 0.5000 | 0.1176 | 0.0000 | 0.0039 | 0.0044 | 0.0044 | 0.0043 | 0.34 |

| T (K) | Mean U of O | Mean U of Si | Mean U of Sn | Mean U of Pb |
| --- | --- | --- | --- | --- |
| 0 | 0.0031 | 0.0016 | 0.0009 | 0.0008 |
| 100 | 0.0039 | 0.0022 | 0.0016 | 0.0016 |
| 200 | 0.0056 | 0.0032 | 0.0027 | 0.0029 |
| 300 | 0.0076 | 0.0044 | 0.0039 | 0.0043 |
| 400 | 0.0097 | 0.0056 | 0.0052 | 0.0057 |
| 600 | 0.0141 | 0.0082 | 0.0077 | 0.0084 |
| 900 | 0.0208 | 0.0121 | 0.0115 | 0.0126 |

#### The strongest X-ray line, worked through

For 1 1 0, d = 6.4509 Å, so 2θ = 13.72° and sin θ/λ = 0.0775 per Å. Each element's sum is over its atoms in the calculated cell of 18, and holds their phases and thermal factors.

| Element | f (electrons) | Sum, real part | Imaginary part |
| --- | --- | --- | --- |
| O | 7.53 | −0.173 | 0.176 |
| Si | 12.76 | 1.090 | 0.017 |
| Sn | 47.64 | −0.753 | 0.655 |
| Pb | 79.23 | −0.738 | −0.672 |

Adding f times each sum gives |F| = 84.3 electrons. The line's strength is |F|² times the number of equivalent reflections, 4, times the Lorentz and polarisation factor (1 + cos²2θ)/(sin²θ·cos θ) = 137.3. Neutrons have the same form without the factor 1 + cos²2θ.

#### Lines

From 2θ = 3.1° to 70°, 97 distinct reflections reach 1% of the strongest for X-rays or for neutrons. Reflections that overlap are listed apart.

| h k l | d (Å) | 2θ (°) | Equivalents | X-ray F (electrons) | X-ray strength (strongest = 100) | Neutron F (fm) | Neutron strength (strongest = 100) |
| --- | --- | --- | --- | --- | --- | --- | --- |
| 1 1 0 | 6.4509 | 13.72 | 4 | 84.3 | 100.0 | 8.2 | 26.7 |
| 0 0 1 | 5.0447 | 17.57 | 2 | 30.4 | 3.9 | 2.5 | 0.8 |
| 2 0 0 | 4.6272 | 19.17 | 2 | 70.3 | 17.5 | 9.2 | 8.7 |
| 1 1 −1 | 4.5166 | 19.64 | 4 | 93.9 | 59.6 | 16.5 | 53.3 |
| 0 2 0 | 4.4984 | 19.72 | 2 | 62.5 | 13.1 | 24.7 | 59.7 |
| 2 0 −1 | 4.1743 | 21.27 | 2 | 27.7 | 2.2 | 0.7 | 0.0 |
| 1 1 1 | 3.5891 | 24.79 | 4 | 100.2 | 41.7 | 22.6 | 64.2 |
| 0 2 1 | 3.3574 | 26.53 | 4 | 63.1 | 14.4 | 12.9 | 18.2 |
| 2 2 0 | 3.2254 | 27.63 | 4 | 30.3 | 3.0 | 3.2 | 1.1 |
| 2 2 −1 | 3.0598 | 29.16 | 4 | 149.7 | 66.1 | 33.0 | 100.0 |
| 3 1 −1 | 2.9641 | 30.13 | 4 | 50.8 | 7.1 | 8.3 | 6.0 |
| 2 0 1 | 2.9539 | 30.23 | 2 | 27.7 | 1.0 | 2.2 | 0.2 |
| 3 1 0 | 2.9181 | 30.61 | 4 | 121.0 | 38.9 | 29.4 | 72.6 |
| 1 3 0 | 2.8529 | 31.33 | 4 | 79.5 | 16.0 | 19.7 | 31.1 |
| 2 0 −2 | 2.6112 | 34.32 | 2 | 48.2 | 2.4 | 25.7 | 22.4 |
| 1 3 −1 | 2.6006 | 34.46 | 4 | 94.7 | 18.4 | 11.6 | 9.1 |
| 1 1 −2 | 2.5599 | 35.02 | 4 | 76.3 | 11.6 | 6.2 | 2.5 |
| 0 0 2 | 2.5223 | 35.56 | 2 | 149.3 | 21.4 | 34.8 | 38.4 |
| 2 2 1 | 2.4691 | 36.36 | 4 | 124.1 | 28.2 | 18.4 | 20.6 |
| 4 0 −1 | 2.4333 | 36.91 | 2 | 35.2 | 1.1 | 9.0 | 2.4 |
| 1 3 1 | 2.3805 | 37.76 | 4 | 65.1 | 7.1 | 25.0 | 35.6 |
| 4 0 0 | 2.3136 | 38.89 | 2 | 61.1 | 2.9 | 40.2 | 43.5 |
| 3 1 −2 | 2.3015 | 39.11 | 4 | 65.6 | 6.7 | 21.7 | 25.1 |
| 2 2 −2 | 2.2583 | 39.89 | 4 | 31.7 | 1.5 | 16.2 | 13.5 |
| 0 4 0 | 2.2492 | 40.06 | 2 | 83.7 | 5.2 | 17.3 | 7.7 |
| 3 1 1 | 2.2381 | 40.26 | 4 | 44.4 | 2.9 | 14.6 | 10.7 |
| 0 2 2 | 2.2001 | 40.99 | 4 | 30.8 | 1.3 | 20.6 | 20.9 |
| 1 1 2 | 2.1831 | 41.32 | 4 | 98.4 | 13.3 | 44.0 | 93.7 |
| 3 3 −1 | 2.1685 | 41.61 | 4 | 98.2 | 13.1 | 44.6 | 95.0 |
| 3 3 0 | 2.1503 | 41.98 | 4 | 49.0 | 3.2 | 8.6 | 3.5 |
| 4 2 −1 | 2.1402 | 42.19 | 4 | 105.6 | 14.7 | 26.9 | 33.8 |
| 4 0 −2 | 2.0871 | 43.32 | 2 | 121.2 | 9.1 | 25.0 | 13.9 |
| 4 2 0 | 2.0574 | 43.97 | 4 | 26.7 | 0.9 | 14.0 | 8.5 |
| 0 4 1 | 2.0543 | 44.05 | 4 | 40.8 | 2.0 | 32.8 | 46.4 |
| 2 4 0 | 2.0229 | 44.77 | 4 | 95.6 | 10.5 | 20.9 | 18.3 |
| 1 3 −2 | 1.9943 | 45.44 | 4 | 62.0 | 4.3 | 9.5 | 3.7 |
| 2 4 −1 | 1.9800 | 45.79 | 4 | 60.4 | 4.0 | 23.4 | 22.1 |
| 2 0 2 | 1.9570 | 46.36 | 2 | 97.6 | 5.1 | 29.3 | 17.0 |
| 5 1 −1 | 1.9173 | 47.38 | 4 | 94.1 | 9.0 | 29.3 | 32.7 |
| 4 2 −2 | 1.8933 | 48.02 | 4 | 36.0 | 1.3 | 14.1 | 7.4 |
| 3 3 −2 | 1.8646 | 48.80 | 4 | 79.2 | 5.9 | 34.4 | 43.0 |
| 3 3 1 | 1.8304 | 49.78 | 4 | 64.8 | 3.8 | 14.2 | 7.1 |
| 5 1 0 | 1.8129 | 50.29 | 4 | 42.9 | 1.6 | 15.5 | 8.3 |
| 1 3 2 | 1.8000 | 50.68 | 4 | 42.7 | 1.6 | 14.7 | 7.4 |
| 2 2 2 | 1.7946 | 50.84 | 4 | 28.1 | 0.7 | 7.0 | 1.7 |
| 2 4 1 | 1.7895 | 50.99 | 4 | 46.4 | 1.8 | 9.1 | 2.8 |
| 5 1 −2 | 1.7722 | 51.53 | 4 | 57.0 | 2.7 | 11.2 | 4.2 |
| 1 5 0 | 1.7663 | 51.71 | 4 | 91.9 | 7.0 | 29.5 | 28.6 |
| 4 2 1 | 1.7336 | 52.76 | 4 | 98.0 | 7.6 | 24.1 | 18.5 |
| 1 1 −3 | 1.7283 | 52.94 | 4 | 61.3 | 3.0 | 4.2 | 0.6 |
| 3 1 −3 | 1.7091 | 53.58 | 4 | 53.1 | 2.2 | 5.2 | 0.9 |
| 2 4 −2 | 1.7041 | 53.75 | 4 | 80.1 | 4.9 | 10.4 | 3.3 |
| 1 5 −1 | 1.7012 | 53.85 | 4 | 41.4 | 1.3 | 2.3 | 0.2 |
| 0 4 2 | 1.6787 | 54.63 | 4 | 109.6 | 8.8 | 26.9 | 21.8 |
| 3 1 2 | 1.6656 | 55.09 | 4 | 94.2 | 6.4 | 20.8 | 12.8 |
| 2 2 −3 | 1.6576 | 55.38 | 4 | 131.1 | 12.2 | 45.8 | 61.8 |
| 4 4 −1 | 1.6517 | 55.60 | 4 | 34.1 | 0.8 | 21.2 | 13.2 |
| 4 0 −3 | 1.6466 | 55.78 | 2 | 31.3 | 0.3 | 10.5 | 1.6 |
| 5 3 −1 | 1.6421 | 55.95 | 4 | 103.2 | 7.4 | 20.5 | 12.2 |
| 1 5 1 | 1.6349 | 56.22 | 4 | 46.3 | 1.5 | 8.7 | 2.2 |
| 4 4 0 | 1.6127 | 57.06 | 4 | 116.1 | 8.9 | 48.6 | 66.3 |
| 0 2 3 | 1.5751 | 58.56 | 4 | 69.7 | 3.0 | 9.0 | 2.2 |
| 5 3 0 | 1.5751 | 58.56 | 4 | 56.3 | 2.0 | 9.8 | 2.6 |
| 6 0 −2 | 1.5697 | 58.78 | 2 | 108.2 | 3.6 | 36.6 | 18.0 |
| 3 5 −1 | 1.5611 | 59.13 | 4 | 61.6 | 2.3 | 16.0 | 6.8 |
| 3 5 0 | 1.5543 | 59.42 | 4 | 86.9 | 4.6 | 5.8 | 0.9 |
| 5 1 1 | 1.5522 | 59.51 | 4 | 80.4 | 3.9 | 22.0 | 12.8 |
| 5 3 −2 | 1.5481 | 59.68 | 4 | 51.9 | 1.6 | 4.5 | 0.5 |
| 4 2 −3 | 1.5463 | 59.76 | 4 | 71.5 | 3.1 | 3.8 | 0.4 |
| 6 0 0 | 1.5424 | 59.92 | 2 | 118.9 | 4.2 | 48.0 | 30.1 |
| 1 1 3 | 1.5419 | 59.94 | 4 | 81.7 | 4.0 | 30.7 | 24.6 |
| 6 2 −1 | 1.5371 | 60.15 | 4 | 81.0 | 3.9 | 8.3 | 1.8 |
| 4 4 −2 | 1.5299 | 60.46 | 4 | 87.2 | 4.4 | 7.3 | 1.4 |
| 1 3 −3 | 1.5186 | 60.96 | 4 | 90.2 | 4.6 | 37.0 | 34.9 |
| 3 3 −3 | 1.5055 | 61.55 | 4 | 72.4 | 2.9 | 28.1 | 19.8 |
| 5 1 −3 | 1.5019 | 61.71 | 4 | 85.1 | 4.0 | 32.0 | 25.5 |
| 0 6 0 | 1.4995 | 61.82 | 2 | 75.6 | 1.6 | 42.4 | 22.4 |
| 1 5 −2 | 1.4922 | 62.16 | 4 | 71.8 | 2.8 | 4.8 | 0.6 |
| 6 2 −2 | 1.4820 | 62.63 | 4 | 27.6 | 0.4 | 24.7 | 14.9 |
| 4 0 2 | 1.4769 | 62.87 | 2 | 88.3 | 2.1 | 12.3 | 1.8 |
| 2 4 2 | 1.4764 | 62.90 | 4 | 76.6 | 3.1 | 9.6 | 2.2 |
| 3 3 2 | 1.4756 | 62.94 | 4 | 59.1 | 1.9 | 16.7 | 6.8 |
| 4 4 1 | 1.4419 | 64.58 | 4 | 35.6 | 0.6 | 17.9 | 7.5 |
| 0 6 1 | 1.4373 | 64.81 | 4 | 88.4 | 3.9 | 22.9 | 12.2 |
| 3 5 −2 | 1.4355 | 64.91 | 4 | 99.4 | 4.9 | 31.9 | 23.6 |
| 2 6 0 | 1.4264 | 65.37 | 4 | 27.7 | 0.4 | 11.0 | 2.8 |
| 3 5 1 | 1.4197 | 65.72 | 4 | 70.3 | 2.4 | 33.8 | 26.1 |
| 2 6 −1 | 1.4112 | 66.17 | 4 | 83.2 | 3.3 | 18.3 | 7.6 |
| 1 5 2 | 1.4053 | 66.48 | 4 | 59.7 | 1.7 | 4.7 | 0.5 |
| 4 2 2 | 1.4032 | 66.59 | 4 | 37.7 | 0.7 | 39.7 | 35.3 |
| 2 4 −3 | 1.3973 | 66.91 | 4 | 62.6 | 1.8 | 43.1 | 41.3 |
| 5 3 1 | 1.3949 | 67.04 | 4 | 118.2 | 6.5 | 60.0 | 79.8 |
| 1 3 3 | 1.3875 | 67.44 | 4 | 72.0 | 2.4 | 8.2 | 1.5 |
| 7 1 −1 | 1.3819 | 67.75 | 4 | 51.9 | 1.2 | 9.7 | 2.1 |
| 2 2 3 | 1.3664 | 68.63 | 4 | 88.1 | 3.4 | 4.9 | 0.5 |
| 7 1 −2 | 1.3591 | 69.05 | 4 | 108.0 | 5.1 | 62.1 | 82.2 |
| 5 3 −3 | 1.3581 | 69.11 | 4 | 80.0 | 2.8 | 5.9 | 0.7 |

### Limits

Texture, absorption, anomalous scattering and diffuse scattering are left out. Each ordering is periodic, so lines that come only from its order would be weaker, broader or absent in a disordered sample. No separate long-range electric term is added to the phonons, so the splitting of longitudinal from transverse optical modes is missing at Γ and rough near it.

## Local structure and the atoms' vibrations of polymorph F2

The phonons here are calculated in the learned interatomic potential that was used for the structure search.

Total scattering and X-ray absorption fine structure see distances between atoms, blurred by vibration. Neighbours tend to move together, so the blur is less than their separate motions would give. For two atoms joined by the unit vector d, the mean square relative displacement is σ² = d·U₁·d + d·U₂·d − 2⟨(d·u₁)(d·u₂)⟩, where U is an atom's own mean square displacement and the last term is summed over all the phonons with their phases.

Polymorph F2 is an ensemble of orderings. This covers ordering F2-1 (P-1, 36 atoms) and ordering F2-2 (C2, 18 atoms), which stand for 93% and 7% of its weight at 300 K, each for itself and for any uncalculated orderings that are assigned to it.

### Ordering F2-1

The phonons are the learned potential's, from a supercell of 3384 atoms and a mesh of 8×8×6 wave vectors. Distances are those of its static structure, with no thermal expansion.

#### Near contacts

Each row is a set of contacts that symmetry makes equal, in the first shell of its two elements. Two elements are listed if their shortest distance is within 1.25 times the larger of their nearest-neighbour distances. A shell ends at the widest gap in their distances that begins within 1.35 times the shortest. σ² is in Å². The last column is the share of the two atoms' separate motion at 300 K that their moving together removes.

| Pair | Length (Å) | In the primitive cell | σ² at 20 K | σ² at 100 K | σ² at 200 K | σ² at 300 K | σ² at 450 K | σ² at 600 K | Correlation |
| --- | --- | --- | --- | --- | --- | --- | --- | --- | --- |
| Si–O | 1.592 | 2 | 0.0016 | 0.0016 | 0.0017 | 0.0017 | 0.0018 | 0.0020 | 81% |
| Si–O | 1.593 | 2 | 0.0016 | 0.0016 | 0.0017 | 0.0017 | 0.0018 | 0.0021 | 81% |
| Si–O | 1.602 | 2 | 0.0017 | 0.0017 | 0.0017 | 0.0018 | 0.0019 | 0.0022 | 82% |
| Si–O | 1.604 | 2 | 0.0017 | 0.0017 | 0.0017 | 0.0018 | 0.0020 | 0.0022 | 82% |
| Si–O | 1.605 | 2 | 0.0017 | 0.0017 | 0.0017 | 0.0017 | 0.0019 | 0.0021 | 81% |
| Si–O | 1.608 | 2 | 0.0017 | 0.0017 | 0.0017 | 0.0018 | 0.0019 | 0.0022 | 81% |
| Si–O | 1.610 | 2 | 0.0017 | 0.0017 | 0.0017 | 0.0018 | 0.0019 | 0.0022 | 82% |
| Si–O | 1.611 | 2 | 0.0017 | 0.0017 | 0.0017 | 0.0018 | 0.0019 | 0.0022 | 81% |
| Si–O | 1.612 | 2 | 0.0017 | 0.0017 | 0.0017 | 0.0018 | 0.0020 | 0.0022 | 81% |
| Si–O | 1.612 | 2 | 0.0017 | 0.0017 | 0.0017 | 0.0018 | 0.0020 | 0.0022 | 81% |
| Si–O | 1.619 | 2 | 0.0017 | 0.0017 | 0.0018 | 0.0018 | 0.0020 | 0.0023 | 81% |
| Si–O | 1.619 | 2 | 0.0017 | 0.0017 | 0.0018 | 0.0018 | 0.0020 | 0.0023 | 81% |
| Si–O | 1.661 | 2 | 0.0020 | 0.0020 | 0.0020 | 0.0021 | 0.0024 | 0.0027 | 74% |
| Si–O | 1.661 | 2 | 0.0020 | 0.0020 | 0.0020 | 0.0021 | 0.0023 | 0.0027 | 74% |
| Si–O | 1.662 | 2 | 0.0020 | 0.0020 | 0.0020 | 0.0021 | 0.0024 | 0.0028 | 74% |
| Si–O | 1.665 | 2 | 0.0020 | 0.0020 | 0.0021 | 0.0022 | 0.0024 | 0.0028 | 74% |
| Sn–O | 1.956 | 2 | 0.0017 | 0.0018 | 0.0019 | 0.0021 | 0.0025 | 0.0031 | 75% |
| Sn–O | 1.958 | 2 | 0.0017 | 0.0018 | 0.0019 | 0.0021 | 0.0026 | 0.0031 | 75% |
| Sn–O | 2.052 | 2 | 0.0022 | 0.0023 | 0.0025 | 0.0029 | 0.0038 | 0.0047 | 67% |
| Sn–O | 2.072 | 2 | 0.0023 | 0.0023 | 0.0026 | 0.0031 | 0.0040 | 0.0049 | 65% |
| Sn–O | 2.117 | 2 | 0.0025 | 0.0026 | 0.0031 | 0.0037 | 0.0049 | 0.0062 | 55% |
| Sn–O | 2.132 | 2 | 0.0025 | 0.0027 | 0.0032 | 0.0039 | 0.0051 | 0.0065 | 53% |
| Pb–O | 2.035 | 2 | 0.0018 | 0.0018 | 0.0020 | 0.0023 | 0.0028 | 0.0034 | 76% |
| Pb–O | 2.039 | 2 | 0.0018 | 0.0019 | 0.0020 | 0.0023 | 0.0028 | 0.0035 | 76% |
| Pb–O | 2.133 | 2 | 0.0023 | 0.0023 | 0.0027 | 0.0032 | 0.0042 | 0.0052 | 68% |
| Pb–O | 2.153 | 2 | 0.0023 | 0.0024 | 0.0028 | 0.0033 | 0.0043 | 0.0054 | 66% |
| Pb–O | 2.234 | 2 | 0.0027 | 0.0030 | 0.0037 | 0.0047 | 0.0063 | 0.0081 | 50% |
| Pb–O | 2.254 | 2 | 0.0027 | 0.0030 | 0.0038 | 0.0049 | 0.0066 | 0.0085 | 48% |

Where a shell is narrow, a measurement sees its thermal σ² and the static variance of its lengths added together. By kind, and split at any gap of over 0.2 Å, these are:

| Pair | Contacts in the primitive cell | Mean length (Å) | Static variance (Å²) | Thermal σ² at 20 K (Å²) | At 300 K | Range of lengths (Å) | Range of σ² at 300 K |
| --- | --- | --- | --- | --- | --- | --- | --- |
| Si–O | 32 | 1.621 | 0.0006 | 0.0018 | 0.0019 | 1.592 to 1.665 | 0.0017 to 0.0022 |
| Sn–O | 12 | 2.048 | 0.0048 | 0.0022 | 0.0030 | 1.956 to 2.132 | 0.0021 to 0.0039 |
| Pb–O | 12 | 2.141 | 0.0072 | 0.0023 | 0.0034 | 2.035 to 2.254 | 0.0023 to 0.0049 |

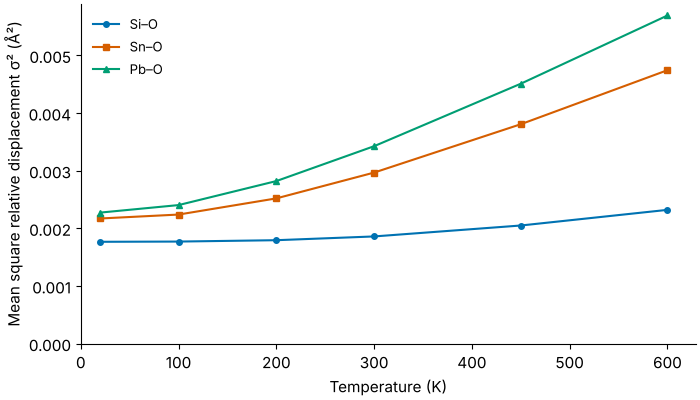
The mean σ² of each kind of near contact in ordering F2-1. A stiff bond has a small value that rises slowly.

#### Pair distribution

Every pair within 13.5 Å adds a Gaussian of variance σ² at its distance. With ρᵢⱼ(r) the pairs of two elements per Å and per atom, each counted from both of its atoms, ρ the atoms per Å³ and w an element's weight, G(r) = Σ wᵢ·wⱼ·ρᵢⱼ(r)/(⟨w⟩²·r) − 4πr·ρ. Here ρ = 1/12.163. For X-rays w is taken as the atomic number, and for neutrons it is the natural element's scattering length in pymatgen's table. At 300 K, in 1/Å²:

| r (Å) | X-rays | neutrons |
| --- | --- | --- |
| 1.20 | −1.24 | −1.24 |
| 1.30 | −1.34 | −1.34 |
| 1.40 | −1.45 | −1.45 |
| 1.50 | −1.39 | −1.28 |
| 1.60 | 2.22 | 4.82 |
| 1.70 | −0.71 | −0.01 |
| 1.80 | −1.84 | −1.84 |
| 1.90 | −1.14 | −1.39 |
| 2.00 | 1.69 | 0.46 |
| 2.10 | 2.44 | 0.92 |
| 2.20 | 0.66 | −0.34 |
| 2.30 | −1.26 | −1.65 |
| 2.40 | −2.36 | −2.38 |
| 2.50 | −2.36 | −1.67 |
| 2.60 | −1.40 | 2.56 |
| 2.70 | −1.55 | 2.30 |
| 2.80 | −2.31 | −0.52 |
| 2.90 | −2.28 | −0.17 |
| 3.00 | −1.69 | 0.39 |
| 3.10 | −1.68 | 0.35 |
| 3.20 | −0.44 | 0.45 |
| 3.30 | 8.56 | 2.16 |
| 3.40 | 10.65 | 2.12 |
| 3.50 | 0.95 | −0.65 |
| 3.60 | −2.13 | −2.26 |
| 3.70 | −1.98 | −2.29 |
| 3.80 | −1.36 | −1.79 |
| 3.90 | −0.90 | −1.09 |
| 4.00 | −0.65 | −0.10 |
| 4.10 | −0.57 | 0.50 |
| 4.20 | −0.64 | 0.58 |
| 4.30 | −1.39 | 0.05 |
| 4.40 | −1.71 | −0.13 |
| 4.50 | 0.15 | 1.05 |
| 4.60 | 0.45 | 1.26 |
| 4.70 | −1.16 | 0.23 |
| 4.80 | −0.67 | 0.46 |
| 4.90 | −0.29 | 0.29 |
| 5.00 | −1.26 | −0.50 |
| 5.10 | −2.49 | −0.86 |
| 5.20 | −0.36 | 0.00 |
| 5.30 | 3.83 | 0.98 |
| 5.40 | 1.67 | 0.63 |
| 5.50 | 0.63 | 1.03 |
| 5.60 | 0.51 | 0.97 |
| 5.70 | −0.19 | −0.10 |
| 5.80 | −2.24 | −1.66 |
| 5.90 | −2.98 | −2.31 |
| 6.00 | −1.95 | −1.45 |
| 6.10 | −0.61 | −0.27 |
| 6.20 | −0.86 | −0.22 |
| 6.30 | −1.20 | −0.54 |
| 6.40 | 0.07 | −0.04 |
| 6.50 | 2.75 | 1.08 |
| 6.60 | 4.87 | 1.22 |
| 6.70 | 3.23 | 0.27 |
| 6.80 | 0.65 | 0.13 |
| 6.90 | 0.37 | 0.99 |
| 7.00 | 0.65 | 1.55 |
| 7.10 | −0.83 | 1.03 |
| 7.20 | −1.96 | −0.06 |
| 7.30 | 1.58 | 0.29 |
| 7.40 | 5.17 | 1.44 |
| 7.50 | 1.10 | 0.54 |
| 7.60 | −2.37 | −0.99 |
| 7.70 | −3.64 | −1.77 |
| 7.80 | −3.76 | −1.51 |
| 7.90 | −2.65 | −0.83 |
| 8.00 | −0.85 | −0.45 |

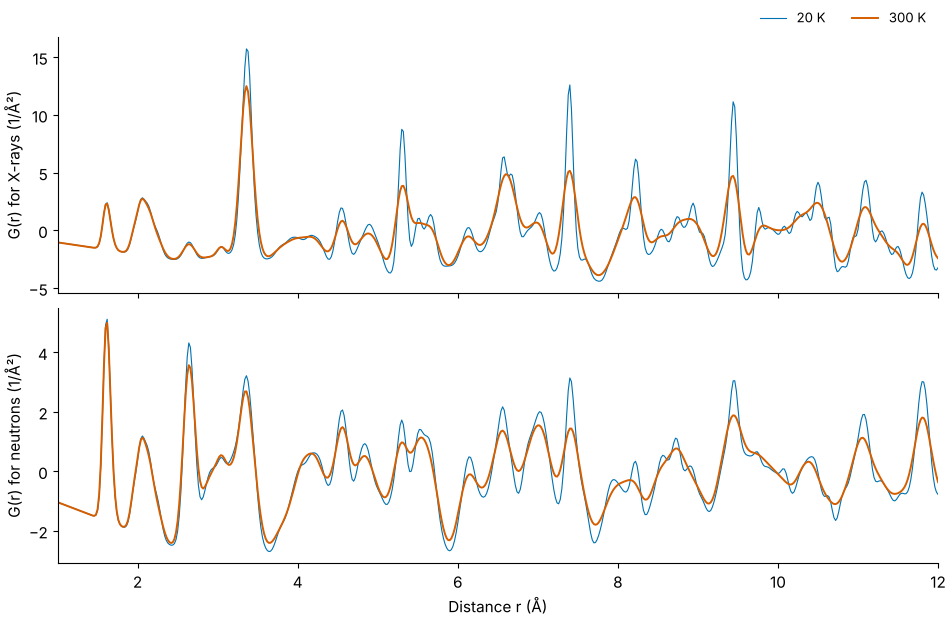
The reduced pair distribution function of ordering F2-1 at 20 and 300 K, weighted for X-rays and for neutrons. The peaks' widths come from harmonic vibration alone, with no instrument's blur.

#### Kinetic energies and isotopes

An atom's kinetic energy K is half of its share of every mode's energy, and its mean force constant is its mass times its mean square angular frequency. K exceeds the classical 3kT/2 by an amount that, when hot, goes as the force constant over the mass, so among one element's sites the stiffest draws the heavy isotopes most. Modes too soft to count elsewhere are given their classical energy here. For a nominal isotope one unit heavier than the element's mean mass m, whether or not it has one, ln β = (K/kT − 3/2)/(m + 1), to first order in the mass. For the first site below at 300 K that is (58.983/25.852 − 1.5)/(16.00 + 1) = 45.98×10⁻³. Between two phases at equilibrium the difference of their 1000 ln β is the vibrational part of the fractionation, per thousand. In the heaviest elements the nucleus's size matters more.

| Element | Atoms | Nearest neighbour (Å) | K at 20 K (meV) | K at 300 K | K at 600 K | Force constant (N/m) | 1000 ln β at 300 K | At 600 K |
| --- | --- | --- | --- | --- | --- | --- | --- | --- |
| O | 2 | 1.604 | 45.409 | 58.983 | 89.333 | 320 | 45.98 | 13.40 |
| O | 2 | 1.593 | 47.282 | 60.516 | 90.409 | 352 | 49.46 | 14.62 |
| O | 2 | 1.665 | 47.545 | 58.563 | 88.634 | 294 | 45.02 | 12.60 |
| O | 2 | 1.661 | 49.065 | 59.606 | 89.264 | 312 | 47.40 | 13.32 |
| O | 2 | 1.661 | 50.159 | 60.321 | 89.687 | 323 | 49.02 | 13.80 |
| O | 2 | 1.662 | 48.860 | 59.485 | 89.197 | 310 | 47.12 | 13.25 |
| O | 2 | 1.605 | 51.754 | 64.130 | 92.836 | 423 | 57.69 | 17.38 |
| O | 2 | 1.610 | 51.654 | 63.942 | 92.669 | 418 | 57.26 | 17.20 |
| O | 2 | 1.612 | 51.386 | 63.913 | 92.711 | 420 | 57.20 | 17.24 |
| O | 2 | 1.608 | 51.466 | 64.088 | 92.872 | 425 | 57.59 | 17.43 |
| O | 2 | 1.592 | 46.829 | 60.321 | 90.321 | 350 | 49.02 | 14.52 |
| O | 2 | 1.602 | 44.920 | 58.768 | 89.227 | 317 | 45.49 | 13.28 |
| Si | 2 | 1.602 | 55.230 | 65.459 | 93.172 | 745 | 35.48 | 10.38 |
| Si | 2 | 1.592 | 55.497 | 65.657 | 93.309 | 753 | 35.75 | 10.48 |
| Si | 2 | 1.604 | 55.376 | 65.567 | 93.238 | 749 | 35.63 | 10.43 |
| Si | 2 | 1.593 | 55.675 | 65.786 | 93.385 | 756 | 35.92 | 10.53 |
| Sn | 2 | 1.956 | 20.119 | 43.423 | 80.013 | 473 | 1.50 | 0.40 |
| Pb | 2 | 2.035 | 13.240 | 41.097 | 78.772 | 407 | 0.43 | 0.11 |

### Ordering F2-2

The phonons are the learned potential's, from a supercell of 3150 atoms and a mesh of 12×8×8 wave vectors. Distances are those of its static structure, with no thermal expansion.

#### Near contacts

Each row is a set of contacts that symmetry makes equal, in the first shell of its two elements. Two elements are listed if their shortest distance is within 1.25 times the larger of their nearest-neighbour distances. A shell ends at the widest gap in their distances that begins within 1.35 times the shortest. σ² is in Å². The last column is the share of the two atoms' separate motion at 300 K that their moving together removes.

| Pair | Length (Å) | In the primitive cell | σ² at 20 K | σ² at 100 K | σ² at 200 K | σ² at 300 K | σ² at 450 K | σ² at 600 K | Correlation |
| --- | --- | --- | --- | --- | --- | --- | --- | --- | --- |
| Si–O | 1.594 | 2 | 0.0016 | 0.0016 | 0.0017 | 0.0017 | 0.0018 | 0.0021 | 82% |
| Si–O | 1.602 | 2 | 0.0017 | 0.0017 | 0.0017 | 0.0018 | 0.0019 | 0.0022 | 82% |
| Si–O | 1.605 | 2 | 0.0017 | 0.0017 | 0.0017 | 0.0017 | 0.0019 | 0.0021 | 81% |
| Si–O | 1.614 | 2 | 0.0017 | 0.0017 | 0.0017 | 0.0018 | 0.0020 | 0.0022 | 81% |
| Si–O | 1.615 | 2 | 0.0017 | 0.0017 | 0.0017 | 0.0018 | 0.0020 | 0.0022 | 80% |
| Si–O | 1.616 | 2 | 0.0017 | 0.0017 | 0.0017 | 0.0018 | 0.0020 | 0.0022 | 81% |
| Si–O | 1.657 | 2 | 0.0020 | 0.0020 | 0.0020 | 0.0021 | 0.0023 | 0.0027 | 74% |
| Si–O | 1.667 | 2 | 0.0020 | 0.0020 | 0.0021 | 0.0022 | 0.0024 | 0.0028 | 73% |
| Sn–O | 1.965 | 2 | 0.0018 | 0.0018 | 0.0019 | 0.0022 | 0.0026 | 0.0032 | 74% |
| Sn–O | 2.051 | 2 | 0.0022 | 0.0023 | 0.0025 | 0.0029 | 0.0037 | 0.0046 | 67% |
| Sn–O | 2.139 | 2 | 0.0026 | 0.0028 | 0.0033 | 0.0041 | 0.0055 | 0.0070 | 51% |
| Pb–O | 2.027 | 2 | 0.0018 | 0.0018 | 0.0019 | 0.0022 | 0.0027 | 0.0033 | 76% |
| Pb–O | 2.157 | 2 | 0.0023 | 0.0024 | 0.0028 | 0.0034 | 0.0044 | 0.0056 | 64% |
| Pb–O | 2.224 | 2 | 0.0026 | 0.0028 | 0.0035 | 0.0043 | 0.0058 | 0.0075 | 52% |

Where a shell is narrow, a measurement sees its thermal σ² and the static variance of its lengths added together. By kind, and split at any gap of over 0.2 Å, these are:

| Pair | Contacts in the primitive cell | Mean length (Å) | Static variance (Å²) | Thermal σ² at 20 K (Å²) | At 300 K | Range of lengths (Å) | Range of σ² at 300 K |
| --- | --- | --- | --- | --- | --- | --- | --- |
| Si–O | 16 | 1.621 | 0.0006 | 0.0018 | 0.0019 | 1.594 to 1.667 | 0.0017 to 0.0022 |
| Sn–O | 6 | 2.052 | 0.0050 | 0.0022 | 0.0031 | 1.965 to 2.139 | 0.0022 to 0.0041 |
| Pb–O | 6 | 2.136 | 0.0067 | 0.0022 | 0.0033 | 2.027 to 2.224 | 0.0022 to 0.0043 |

#### Pair distribution

Every pair within 13.5 Å adds a Gaussian of variance σ² at its distance. With ρᵢⱼ(r) the pairs of two elements per Å and per atom, each counted from both of its atoms, ρ the atoms per Å³ and w an element's weight, G(r) = Σ wᵢ·wⱼ·ρᵢⱼ(r)/(⟨w⟩²·r) − 4πr·ρ. Here ρ = 1/12.158. For X-rays w is taken as the atomic number, and for neutrons it is the natural element's scattering length in pymatgen's table. At 300 K, in 1/Å²:

| r (Å) | X-rays | neutrons |
| --- | --- | --- |
| 1.20 | −1.24 | −1.24 |
| 1.30 | −1.34 | −1.34 |
| 1.40 | −1.45 | −1.45 |
| 1.50 | −1.39 | −1.28 |
| 1.60 | 2.22 | 4.83 |
| 1.70 | −0.71 | −0.01 |
| 1.80 | −1.85 | −1.84 |
| 1.90 | −1.27 | −1.48 |
| 2.00 | 2.21 | 0.82 |
| 2.10 | 1.75 | 0.46 |
| 2.20 | 1.29 | 0.07 |
| 2.30 | −1.46 | −1.78 |
| 2.40 | −2.43 | −2.43 |
| 2.50 | −2.36 | −1.68 |
| 2.60 | −1.41 | 2.54 |
| 2.70 | −1.54 | 2.33 |
| 2.80 | −2.30 | −0.45 |
| 2.90 | −2.30 | −0.24 |
| 3.00 | −1.70 | 0.33 |
| 3.10 | −1.69 | 0.34 |
| 3.20 | −0.54 | 0.46 |
| 3.30 | 9.32 | 2.37 |
| 3.40 | 10.72 | 2.26 |
| 3.50 | −0.24 | −0.89 |
| 3.60 | −2.20 | −2.29 |
| 3.70 | −1.94 | −2.31 |
| 3.80 | −1.53 | −1.91 |
| 3.90 | −0.97 | −1.12 |
| 4.00 | −0.46 | 0.05 |
| 4.10 | −0.55 | 0.54 |
| 4.20 | −0.60 | 0.63 |
| 4.30 | −1.47 | −0.02 |
| 4.40 | −1.79 | −0.12 |
| 4.50 | 0.16 | 0.94 |
| 4.60 | 0.60 | 1.29 |
| 4.70 | −1.10 | 0.33 |
| 4.80 | −1.14 | 0.15 |
| 4.90 | −0.04 | 0.42 |
| 5.00 | −0.99 | −0.37 |
| 5.10 | −2.77 | −0.99 |
| 5.20 | −0.80 | −0.19 |
| 5.30 | 4.14 | 1.16 |
| 5.40 | 2.28 | 0.88 |
| 5.50 | 0.81 | 1.07 |
| 5.60 | 0.49 | 0.95 |
| 5.70 | −0.19 | −0.12 |
| 5.80 | −2.27 | −1.71 |
| 5.90 | −3.06 | −2.40 |
| 6.00 | −2.00 | −1.48 |
| 6.10 | −0.62 | −0.27 |
| 6.20 | −1.04 | −0.31 |
| 6.30 | −1.24 | −0.61 |
| 6.40 | 0.20 | 0.03 |
| 6.50 | 2.75 | 1.06 |
| 6.60 | 6.46 | 1.68 |
| 6.70 | 3.27 | 0.42 |
| 6.80 | 0.25 | 0.01 |
| 6.90 | 0.24 | 0.83 |
| 7.00 | 0.48 | 1.33 |
| 7.10 | −1.01 | 0.89 |
| 7.20 | −2.28 | −0.07 |
| 7.30 | 1.37 | 0.36 |
| 7.40 | 5.56 | 1.58 |
| 7.50 | 1.07 | 0.48 |
| 7.60 | −2.45 | −1.12 |
| 7.70 | −3.43 | −1.73 |
| 7.80 | −3.68 | −1.36 |
| 7.90 | −2.53 | −0.70 |
| 8.00 | −0.62 | −0.42 |

#### Kinetic energies and isotopes

An atom's kinetic energy K is half of its share of every mode's energy, and its mean force constant is its mass times its mean square angular frequency. K exceeds the classical 3kT/2 by an amount that, when hot, goes as the force constant over the mass, so among one element's sites the stiffest draws the heavy isotopes most. Modes too soft to count elsewhere are given their classical energy here. For a nominal isotope one unit heavier than the element's mean mass m, whether or not it has one, ln β = (K/kT − 3/2)/(m + 1), to first order in the mass. For the first site below at 300 K that is (59.207/25.852 − 1.5)/(16.00 + 1) = 46.49×10⁻³. Between two phases at equilibrium the difference of their 1000 ln β is the vibrational part of the fractionation, per thousand. In the heaviest elements the nucleus's size matters more.

| Element | Atoms | Nearest neighbour (Å) | K at 20 K (meV) | K at 300 K | K at 600 K | Force constant (N/m) | 1000 ln β at 300 K | At 600 K |
| --- | --- | --- | --- | --- | --- | --- | --- | --- |
| O | 2 | 1.602 | 45.576 | 59.207 | 89.498 | 325 | 46.49 | 13.59 |
| O | 2 | 1.594 | 46.724 | 60.093 | 90.135 | 344 | 48.50 | 14.31 |
| O | 2 | 1.657 | 49.472 | 59.930 | 89.474 | 318 | 48.13 | 13.56 |
| O | 2 | 1.667 | 48.467 | 59.130 | 88.962 | 303 | 46.31 | 12.98 |
| O | 2 | 1.614 | 51.592 | 63.920 | 92.664 | 418 | 57.21 | 17.19 |
| O | 2 | 1.605 | 51.480 | 64.063 | 92.841 | 424 | 57.54 | 17.39 |
| Si | 2 | 1.594 | 55.400 | 65.558 | 93.234 | 749 | 35.62 | 10.43 |
| Si | 2 | 1.602 | 55.479 | 65.664 | 93.308 | 752 | 35.76 | 10.47 |
| Sn | 1 | 1.965 | 19.897 | 43.313 | 79.951 | 461 | 1.47 | 0.39 |
| Pb | 1 | 2.027 | 13.391 | 41.162 | 78.809 | 420 | 0.44 | 0.12 |

### Limits

The motion is harmonic, so the peaks are symmetric. These values have no error bar of their own. No separate long-range electric term is added to the phonons, so the splitting of longitudinal from transverse optical modes is missing at Γ and rough near it.

## Optical properties of Si4SnPbO12 in polymorph F2

Values are for ordering F2-1 (P-1) alone. It stands for 93% of this polymorph's weight at 300 K, which includes any orderings that have no DFT of their own.

#### Set-up

The cell has 36 atoms, and these vectors in Å, which fix the axes x, y and z and all fractional coordinates: a₁ = (7.4212, -0.0011, 0.0081); a₂ = (-1.9888, 7.1586, -0.0057); a₃ = (-3.3255, -3.1056, 8.3280). The ground state is that of r²SCAN+rVV10 in VASP, at 600 eV on a 3×3×2 mesh, with 236 valence electrons.

```
       N       E                     dE             d eps       ncg     rms          rms(c)
DAV:   1    -0.456578234285E+03   -0.45658E+03   -0.73035E+00  5872   0.332E+01    0.651E+00
DAV:   2    -0.456447242318E+03    0.13099E+00   -0.89850E-01  6080   0.157E+01    0.430E+00
DAV:   3    -0.456440644480E+03    0.65978E-02   -0.38521E-01  6080   0.824E+00    0.158E+00
DAV:   4    -0.456434442458E+03    0.62020E-02   -0.82370E-02  6080   0.387E+00    0.918E-01
DAV:   5    -0.456436009367E+03   -0.15669E-02   -0.74531E-03  6080   0.154E+00    0.394E-01
DAV:   6    -0.456435003539E+03    0.10058E-02   -0.25972E-03  5792   0.859E-01    0.192E-01
DAV:   7    -0.456435012030E+03   -0.84916E-05   -0.70992E-04  5808   0.201E-01    0.906E-02
DAV:   8    -0.456434997663E+03    0.14367E-04   -0.94517E-05  4016   0.163E-01    0.306E-02
DAV:   9    -0.456435002146E+03   -0.44827E-05   -0.59436E-05  3152   0.606E-02
   1 F= -.45643500E+03 E0= -.45643500E+03  d E =-.581321-111
```

Its density was then held while many empty bands were found on other meshes. ε₂ is the sum of the squared dipoles of all the vertical transitions at each energy, integrated by tetrahedra, and ε₁ follows from it by the Kramers–Kronig relation. This treats electrons and holes as independent, so it has no excitons, no local fields and no transitions that need a phonon. These are the optical run's main settings.

```
ENCUT = 600
NBANDS = 253
ISMEAR = -5
SIGMA = 0.03
METAGGA = R2SCAN
LUSE_VDW = True
BPARAM = 11.95
CPARAM = 0.0093
ICHARG = 11
LOPTICS = True
OMEGAMAX = 120
NEDOS = 12001
CSHIFT = 1e-06
```

#### Convergence

On the 3×3×3 mesh VASP's real part begins with the static tensor:

```
  frequency dependent      REAL DIELECTRIC FUNCTION (independent particle, no local field effects) density-density
     E(ev)        X           Y           Z          XY          YZ          ZX
    0.000000    3.083658    3.081819    3.228815   -0.024398   -0.039320    0.052194
```

On the 4×4×4 mesh VASP's real part begins with the static tensor:

```
  frequency dependent      REAL DIELECTRIC FUNCTION (independent particle, no local field effects) density-density
     E(ev)        X           Y           Z          XY          YZ          ZX
    0.000000    3.083144    3.081420    3.228260   -0.024133   -0.039417    0.052251
```

| Mesh | Distinct points | Bands | Complete to (eV) | Least direct gap (eV) | ε₁(0) along x | Along y | Along z | Mean |
| --- | --- | --- | --- | --- | --- | --- | --- | --- |
| 3×3×3 | 14 | 256 | 26.8 | 2.624 | 3.084 | 3.082 | 3.229 | 3.131 |
| 4×4×4 | 36 | 256 | 26.36 | 2.624 | 3.083 | 3.081 | 3.228 | 3.131 |

A run is complete up to its top band's lowest level, measured from the valence top. VASP rounds the number of bands up to suit its processors, so two meshes can have unlike numbers. The finer mesh is the one used from here on. As a check, the static limit was also summed directly from the dipoles at the mesh's points, as ε = 1 + (8π e²/V) Σ w r²/ΔE, where r² is the squared dipole as a mean over x, y and z, with e² = 14.400 eV Å, V = 442.53 Å³ and w each point's weight with its spins. That gives 3.133, against 3.131 from VASP. Up to 24 eV, where both runs are complete, this sum is 3.047 on the coarser mesh and 3.046 on the finer. The table shows how this sum and the oscillator strengths build up with the transitions' energy.

| Up to (eV) | ε₁(0) so far | Electrons' worth of strength |
| --- | --- | --- |
| 3 | 1.013 | 0.03 |
| 4 | 1.145 | 0.60 |
| 5 | 1.304 | 1.62 |
| 6 | 1.415 | 2.69 |
| 7 | 1.519 | 4.11 |
| 8 | 1.600 | 5.56 |
| 9 | 1.703 | 8.01 |
| 10 | 1.877 | 13.05 |
| 12 | 2.205 | 25.74 |
| 14 | 2.471 | 40.17 |
| 16 | 2.660 | 53.75 |
| 18 | 2.812 | 67.86 |
| 20 | 2.930 | 81.35 |
| 22 | 3.003 | 91.67 |
| 24 | 3.046 | 99.01 |
| 26 | 3.077 | 105.17 |
| 28 | 3.096 | 109.43 |
| 30 | 3.105 | 111.97 |
| all | 3.133 | 123.81 |

A complete set of bands would give about the cell's 236 electrons, so 112 are missing, all in transitions above 26.36 eV. One electron's strength at the energy ΔE adds (4π e² ħ²/mV)/ΔE² = 3.12 eV²/ΔE² to the static permittivity. So the permittivity here is too low, by at most 112 × 3.12/26.36² = 0.50, and by less as far as those transitions lie higher.

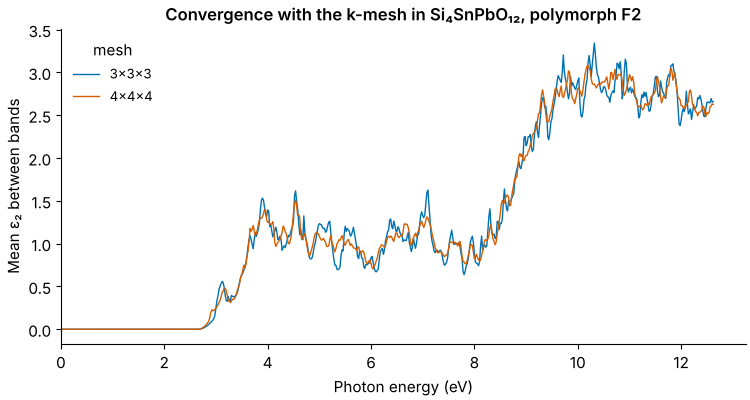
The mean ε₂ of transitions between bands on each k-mesh, as calculated, with no shift and no further smoothing.

#### The gap

The band edges were sought on the finer mesh and in a further run at the held density, at Γ and at the band edges' own points. These are VASP's levels in eV round the gap, where the edges and the least direct gap lie.

```
 k-point    26 :      -0.2500   -0.2500    0.2500
  band No.  band energies     occupation
    117       2.1462      2.00000
    118       2.2487      2.00000
    119       5.2383      0.00000
    120       5.8336      0.00000
 k-point     1 :       0.0000    0.0000    0.0000
  band No.  band energies     occupation
    117       2.1388      2.00000
    118       2.1774      2.00000
    119       4.8018      0.00000
    120       5.9378      0.00000
```

So r²SCAN+rVV10 has the valence top at (-0.25, -0.25, 0.25) and the conduction bottom at Γ, and its gap is 4.8018 − 2.2487 = 2.553 eV. The least direct gap is 2.624 eV, at Γ.

A semilocal functional tends to make gaps too narrow, so the levels were calculated again in the hybrid HSE06. A gap needs fewer k-points than a spectrum does. It was run at 500 eV on a 3×3×2 mesh, with the band edges' own points added at no weight where the mesh lacks them. r²SCAN was run first with the same settings and no rVV10, to give the starting orbitals and a gap to compare with.

```
 k-point    11 :      -0.2500   -0.2500    0.3333
  band No.  band energies     occupation
    117       2.1566      2.00000
    118       2.2567      2.00000
    119       5.2797      0.00000
    120       5.8158      0.00000
 k-point     1 :       0.0000    0.0000    0.0000
  band No.  band energies     occupation
    117       2.1518      2.00000
    118       2.1893      2.00000
    119       4.8268      0.00000
    120       5.9498      0.00000
```

Its gap is 4.8268 − 2.2567 = 2.570 eV, and its least direct gap among these few points 2.638 eV. The hybrid then took these settings and cycles.

```
ENCUT = 500
NBANDS = 128
GGA = PE
LHFCALC = True
HFSCREEN = 0.20787
PRECFOCK = Fast
```

```
       N       E                     dE             d eps       ncg     rms          rms(c)
DAV:   1    -0.320400598332E+03   -0.32040E+03   -0.55099E+00  4620   0.415E+01    0.261E+00
DAV:   2    -0.320500348089E+03   -0.99750E-01   -0.13542E+00  5628   0.115E+01    0.298E+00
DAV:   3    -0.320465810250E+03    0.34538E-01   -0.10726E-01  4936   0.602E+00    0.241E+00
DAV:   4    -0.320455168405E+03    0.10642E-01   -0.65300E-02  5152   0.338E+00    0.206E+00
DAV:   5    -0.320452171733E+03    0.29967E-02   -0.19545E-02  4416   0.190E+00    0.164E+00
DAV:   6    -0.320450767257E+03    0.14045E-02   -0.54125E-03  2884   0.105E+00    0.127E+00
DAV:   7    -0.320450056456E+03    0.71080E-03   -0.18046E-03  2080   0.690E-01    0.982E-01
DAV:   8    -0.320449727981E+03    0.32848E-03   -0.98646E-04  1748   0.520E-01
   1 F= -.32044973E+03 E0= -.32044973E+03  d E =-.439909E-19
```

These are its levels at every point that was run.

```
 k-point     1 :       0.0000    0.0000    0.0000
  band No.  band energies     occupation
    117       1.2653      2.00000
    118       1.3003      2.00000
    119       5.0657      0.00000
    120       6.2678      0.00000
 k-point     2 :       0.3333    0.0000    0.0000
  band No.  band energies     occupation
    117       1.2741      2.00000
    118       1.3378      2.00000
    119       5.4848      0.00000
    120       6.1659      0.00000
 k-point     3 :       0.0000    0.3333    0.0000
  band No.  band energies     occupation
    117       1.2058      2.00000
    118       1.2829      2.00000
    119       5.3946      0.00000
    120       6.2821      0.00000
 k-point     4 :       0.3333    0.3333    0.0000
  band No.  band energies     occupation
    117       1.1993      2.00000
    118       1.3226      2.00000
    119       5.6316      0.00000
    120       6.1297      0.00000
 k-point     5 :      -0.3333    0.3333    0.0000
  band No.  band energies     occupation
    117       1.1722      2.00000
    118       1.2638      2.00000
    119       5.5149      0.00000
    120       6.1412      0.00000
 k-point     6 :       0.0000    0.0000    0.5000
  band No.  band energies     occupation
    117       1.1237      2.00000
    118       1.1353      2.00000
    119       5.5023      0.00000
    120       6.0937      0.00000
 k-point     7 :       0.3333    0.0000    0.5000
  band No.  band energies     occupation
    117       1.2060      2.00000
    118       1.2420      2.00000
    119       5.6054      0.00000
    120       6.0138      0.00000
 k-point     8 :       0.0000    0.3333    0.5000
  band No.  band energies     occupation
    117       1.2508      2.00000
    118       1.3248      2.00000
    119       5.5723      0.00000
    120       6.1681      0.00000
 k-point     9 :       0.3333    0.3333    0.5000
  band No.  band energies     occupation
    117       1.2357      2.00000
    118       1.3739      2.00000
    119       5.7035      0.00000
    120       6.0285      0.00000
 k-point    10 :      -0.3333    0.3333    0.5000
  band No.  band energies     occupation
    117       1.2408      2.00000
    118       1.3107      2.00000
    119       5.6755      0.00000
    120       6.0624      0.00000
 k-point    11 :      -0.2500   -0.2500    0.3333
  band No.  band energies     occupation
    117       1.2528      2.00000
    118       1.3809      2.00000
    119       5.5435      0.00000
    120       6.1204      0.00000
```

The valence top lies at (-0.25, -0.25, 0.333) and the conduction bottom at Γ, so the gap is 5.0657 − 1.3809 = 3.685 eV. Among these points the least direct gap is 3.765 eV, at Γ. At the same settings the hybrid thus changes the gap by +1.115 eV. Those settings, with no rVV10, a lower cutoff and fewer points, take the gap from r²SCAN+rVV10's 2.553 to 2.570 eV, which no error bar here covers. Against the gap of the spectrum's own bands, HSE06's lies 3.6848 − 2.5531 = 1.1317 eV higher. Moving all their empty levels up by that puts their least direct gap at 2.624 + 1.132 = 3.76 eV.

For an error bar both were run again on a 2×2×2 mesh. First r²SCAN, then HSE06:

```
 k-point     9 :      -0.2500   -0.2500    0.3333
  band No.  band energies     occupation
    117       2.1571      2.00000
    118       2.2572      2.00000
    119       5.2799      0.00000
    120       5.8160      0.00000
 k-point     1 :       0.0000    0.0000    0.0000
  band No.  band energies     occupation
    117       2.1523      2.00000
    118       2.1897      2.00000
    119       4.8270      0.00000
    120       5.9500      0.00000
```

```
 k-point     9 :      -0.2500   -0.2500    0.3333
  band No.  band energies     occupation
    117       1.2547      2.00000
    118       1.3829      2.00000
    119       5.5454      0.00000
    120       6.1222      0.00000
 k-point     1 :       0.0000    0.0000    0.0000
  band No.  band energies     occupation
    117       1.2673      2.00000
    118       1.3026      2.00000
    119       5.0681      0.00000
    120       6.2697      0.00000
```

Here the gaps are 4.8270 − 2.2572 = 2.570 eV and 5.0681 − 1.3829 = 3.685 eV, so the hybrid's change is +1.115 eV. HSE06's gaps on the two meshes differ by |3.6848 − 3.6852| = 0.0004 eV.

Spin–orbit coupling was left out, since no p, d or f shell of arsenic or a heavier element makes up 5% of either band edge.

#### Which transitions are allowed

A transition's oscillator strength along an axis is f = ΔE |r|² / (ħ²/2m), with r the dipole between its two states, read from VASP's file WAVEDER. It is added up over degenerate levels, for one spin. ħ²/2m is 3.810 eV Å². Here and below, physical constants are CODATA's. V1 is the highest filled band and C1 the lowest empty one. Here a transition counts as allowed if f reaches 0.05 along some axis, as forbidden if it stays under 0.001, and as weak in between. These are the lowest at the points of the further run, among those from at most the 11 highest filled bands to at most the 7 lowest empty ones, with r²SCAN+rVV10's own energies.

At Γ:

| ΔE (eV) | From | To | r² along x, y, z (Å²) | f along x | f along y | f along z | Kind |
| --- | --- | --- | --- | --- | --- | --- | --- |
| 2.624 | V1 (O p 97%) | C1 (Pb s 40%, O p 34% and O s 15%) | 0.0000, 0.0000, 0.0000 | 0.0000 | 0.0000 | 0.0000 | forbidden |
| 2.663 | V2 (O p 97%) | C1 (Pb s 40%, O p 34% and O s 15%) | 0.1719, 0.1000, 0.4792 | 0.1201 | 0.0699 | 0.3349 | allowed |
| 2.952 | V3 (O p 95%) | C1 (Pb s 40%, O p 34% and O s 15%) | 0.0000, 0.0000, 0.0000 | 0.0000 | 0.0000 | 0.0000 | forbidden |
| 2.960 | V4 (O p 95%) | C1 (Pb s 40%, O p 34% and O s 15%) | 0.0004, 0.0156, 0.0007 | 0.0003 | 0.0121 | 0.0006 | weak |
| 2.977 | V5 (O p 97%) | C1 (Pb s 40%, O p 34% and O s 15%) | 0.0013, 0.0038, 0.0057 | 0.0010 | 0.0030 | 0.0045 | weak |
| 3.028 | V6 (O p 96%) | C1 (Pb s 40%, O p 34% and O s 15%) | 0.0000, 0.0000, 0.0000 | 0.0000 | 0.0000 | 0.0000 | forbidden |
| 3.041 | V7 (O p 97%) | C1 (Pb s 40%, O p 34% and O s 15%) | 0.0026, 0.0021, 0.0046 | 0.0021 | 0.0017 | 0.0037 | weak |
| 3.154 | V8 (O p 95%) | C1 (Pb s 40%, O p 34% and O s 15%) | 0.0186, 0.0003, 0.0480 | 0.0154 | 0.0003 | 0.0397 | weak |
| 3.285 | V9 (O p 95%) | C1 (Pb s 40%, O p 34% and O s 15%) | 0.0000, 0.0000, 0.0000 | 0.0000 | 0.0000 | 0.0000 | forbidden |
| 3.349 | V10 (O p 96%) | C1 (Pb s 40%, O p 34% and O s 15%) | 0.0162, 0.0201, 0.0081 | 0.0142 | 0.0177 | 0.0072 | weak |
| 3.354 | V11 (O p 94%) | C1 (Pb s 40%, O p 34% and O s 15%) | 0.0000, 0.0000, 0.0000 | 0.0000 | 0.0000 | 0.0000 | forbidden |
| 3.760 | V1 (O p 97%) | C2 (O p 47% and Pb s 46%) | 0.0000, 0.0004, 0.0005 | 0.0001 | 0.0004 | 0.0005 | forbidden |

At (-0.25, -0.25, 0.333):

| ΔE (eV) | From | To | r² along x, y, z (Å²) | f along x | f along y | f along z | Kind |
| --- | --- | --- | --- | --- | --- | --- | --- |
| 3.018 | V1 (O p 97%) | C1 (Pb s 43% and O p 42%) | 0.0005, 0.0025, 0.0417 | 0.0004 | 0.0020 | 0.0330 | weak |
| 3.120 | V2 (O p 98%) | C1 (Pb s 43% and O p 42%) | 0.0134, 0.0273, 0.0010 | 0.0110 | 0.0224 | 0.0008 | weak |
| 3.304 | V3 (O p 96%) | C1 (Pb s 43% and O p 42%) | 0.0003, 0.0058, 0.0021 | 0.0002 | 0.0050 | 0.0019 | weak |
| 3.379 | V4 (O p 96%) | C1 (Pb s 43% and O p 42%) | 0.0081, 0.0149, 0.0003 | 0.0072 | 0.0132 | 0.0003 | weak |
| 3.389 | V5 (O p 96%) | C1 (Pb s 43% and O p 42%) | 0.0220, 0.0000, 0.0386 | 0.0196 | 0.0000 | 0.0343 | weak |
| 3.430 | V6 (O p 96%) | C1 (Pb s 43% and O p 42%) | 0.0014, 0.0109, 0.0038 | 0.0012 | 0.0098 | 0.0034 | weak |
| 3.468 | V7 (O p 96%) | C1 (Pb s 43% and O p 42%) | 0.0036, 0.0114, 0.0036 | 0.0033 | 0.0104 | 0.0033 | weak |
| 3.558 | V1 (O p 97%) | C2 (O p 45% and Pb s 45%) | 0.0197, 0.0000, 0.0053 | 0.0184 | 0.0000 | 0.0049 | weak |
| 3.591 | V8 (O p 96%) | C1 (Pb s 43% and O p 42%) | 0.0185, 0.0574, 0.0169 | 0.0175 | 0.0541 | 0.0159 | allowed |
| 3.626 | V9 (O p 96%) | C1 (Pb s 43% and O p 42%) | 0.1020, 0.0181, 0.0818 | 0.0971 | 0.0172 | 0.0778 | allowed |
| 3.660 | V2 (O p 98%) | C2 (O p 45% and Pb s 45%) | 0.0009, 0.0031, 0.0002 | 0.0009 | 0.0030 | 0.0002 | weak |
| 3.680 | V10 (O p 95%) | C1 (Pb s 43% and O p 42%) | 0.0152, 0.0043, 0.0001 | 0.0147 | 0.0042 | 0.0001 | weak |

The lowest transition, at Γ, goes from O p 97% to Pb s 40%, O p 34% and O s 15%. It is forbidden. The lowest allowed one at the points listed lies 0.039 eV higher, at Γ.

#### The spectrum

These are rows of VASP's imaginary part, every 0.1 eV and then every 0.5, on the 4×4×4 mesh, from just under the gap, before any shift.

```
  frequency dependent IMAGINARY DIELECTRIC FUNCTION (independent particle, no local field effects) density-density
     E(ev)      X         Y         Z        XY        YZ        ZX
    2.400000    0.000000    0.000000    0.000000    0.000000    0.000000    0.000000
    2.500000    0.000000    0.000000    0.000000    0.000000    0.000000    0.000000
    2.600000    0.000000    0.000000    0.000000    0.000000    0.000000    0.000000
    2.700000    0.003160    0.002429    0.009863   -0.000922    0.003458   -0.004533
    2.800000    0.032061    0.020481    0.086774   -0.014505    0.033724   -0.046081
    2.900000    0.129573    0.076989    0.369621   -0.039732    0.114250   -0.190521
    3.000000    0.179601    0.138170    0.428408   -0.022099    0.135128   -0.217716
    3.100000    0.281278    0.294633    0.558638    0.033437    0.165397   -0.272203
    3.200000    0.387337    0.431637    0.527885    0.035676    0.205384   -0.239056
    3.300000    0.304189    0.302420    0.385955    0.059178    0.019428   -0.068467
    3.400000    0.406697    0.319761    0.543494    0.085643   -0.018786    0.122678
    3.500000    0.590020    0.545694    0.779227    0.033827   -0.099243    0.311268
    3.600000    0.860951    0.687335    1.024824   -0.060234   -0.258156    0.398545
    3.700000    1.196021    0.873016    1.421920   -0.249836   -0.352145    0.531491
    3.800000    0.905286    0.877553    1.684091   -0.298009   -0.268638    0.357146
    3.900000    0.854618    1.059523    2.056519   -0.114913   -0.246985    0.178011
    4.000000    0.757220    0.920656    2.047674   -0.013514   -0.250568    0.127488
    4.100000    0.741736    0.830833    2.209751    0.080631   -0.467584    0.044764
    4.200000    0.653127    0.939208    1.449280    0.114046   -0.354530    0.100079
    4.300000    0.978776    1.131781    1.557230    0.022106   -0.210427    0.356436
    4.400000    0.982716    1.136331    0.847477    0.229354   -0.055502    0.209876
    4.500000    1.392780    1.231786    1.456392    0.147794   -0.133469    0.431594
    4.600000    1.403883    1.195200    1.436927    0.056383   -0.072867    0.314036
    4.700000    1.248643    1.124584    1.002305    0.196398   -0.001705    0.119852
    4.800000    1.076929    0.876114    0.646222    0.097208   -0.003609    0.060410
    4.900000    1.332396    1.054310    0.837187   -0.108896   -0.188131    0.177059
    5.000000    1.241022    1.373228    0.648087   -0.011817   -0.035012    0.087153
    5.100000    1.100200    1.267886    0.731056    0.041948    0.168103   -0.178950
    5.200000    1.139793    1.217162    0.732505    0.098413    0.183565   -0.194332
    5.300000    0.856762    0.988095    0.854771   -0.094585    0.120723   -0.072979
    5.400000    0.829797    1.016213    1.252476   -0.062474    0.149471   -0.062564
    5.500000    0.677166    0.861305    1.393993   -0.135316    0.210083   -0.235325
    5.600000    0.636431    1.118486    1.185539   -0.325178    0.467776   -0.307602
    5.700000    0.879077    0.938205    1.050421   -0.378279    0.197465   -0.257119
    5.800000    0.940402    0.919133    0.784347   -0.306646    0.140740   -0.086946
    5.900000    0.887145    0.828977    0.657123   -0.283258   -0.053868    0.122701
    6.000000    0.822801    0.773470    0.713077   -0.175727   -0.101336    0.124477
    6.100000    0.886747    0.730380    0.792070   -0.126334   -0.096725    0.194380
    6.200000    1.273343    0.869173    0.834111   -0.245448   -0.042019    0.150655
    6.300000    1.252088    0.829003    1.006071   -0.216882   -0.105373    0.038645
    6.400000    1.138194    0.896729    1.196802   -0.090135   -0.249707    0.022919
    6.500000    1.051950    0.978086    1.343069   -0.016535   -0.197769    0.125817
    6.600000    1.027627    0.961699    1.260062    0.089117   -0.312070    0.118232
    6.700000    1.296866    1.153437    1.254195    0.177770   -0.295463    0.083889
    6.800000    0.909991    1.049345    1.105250    0.134522   -0.232463    0.014213
    6.900000    0.974973    1.563690    0.906511    0.365730   -0.009789    0.168862
    7.000000    1.058299    1.737655    0.881622    0.369171   -0.107604    0.309730
    7.100000    1.199503    1.613810    1.099379    0.198730   -0.117073    0.403379
    7.200000    0.969105    1.134910    1.065575    0.064453   -0.064721    0.396287
    7.300000    0.831606    0.822311    1.023381   -0.007592   -0.120532    0.342294
    7.400000    0.850558    0.744742    1.000788   -0.014601   -0.109187    0.200064
    7.500000    0.851638    0.889918    1.073978   -0.035327   -0.113810    0.314071
    7.600000    0.950874    0.934632    1.137374   -0.126675   -0.159968    0.282478
    7.700000    0.930280    0.897212    1.212513   -0.124485   -0.120079    0.280643
    7.800000    0.727425    0.715829    0.915251   -0.073206   -0.011119    0.132732
    7.900000    0.754382    0.858996    1.118650   -0.013974    0.081278    0.049706
    8.000000    0.695364    0.685032    1.057623   -0.024343    0.073830   -0.058555
    8.100000    0.676047    0.672027    1.047257   -0.152187    0.042266    0.021328
    8.200000    0.798398    0.984481    1.375420   -0.185166    0.005624    0.064713
    8.300000    0.943811    1.305327    1.316461   -0.313973    0.091842   -0.027246
    8.400000    0.780098    1.076035    1.086311   -0.134133    0.151254   -0.144805
    8.500000    1.211450    1.276942    1.561125   -0.100099    0.012267   -0.258919
    8.600000    1.324321    1.148424    2.104239   -0.191625   -0.186641   -0.181477
    8.700000    1.292532    1.059833    1.969734   -0.208096   -0.031750   -0.199464
    8.800000    1.853361    1.268860    2.211366   -0.212713   -0.018338   -0.042702
    8.900000    1.935881    1.534400    2.512928   -0.157276   -0.276548    0.187578
    9.000000    1.963564    1.530134    2.608923   -0.063667   -0.420661    0.327527
    9.100000    2.073867    1.894884    2.558663    0.002855   -0.205752   -0.048909
    9.200000    2.386891    1.955738    2.739833    0.077693   -0.042185   -0.199657
    9.300000    2.731180    2.448915    3.074982   -0.127411   -0.120036   -0.170091
    9.400000    2.269100    2.334509    2.663336   -0.096053   -0.046570    0.075106
    9.500000    2.588327    2.630831    2.523059   -0.059409    0.052518    0.140182
    9.600000    2.850962    2.919522    2.608621   -0.109037    0.142501   -0.001193
    9.700000    2.790791    2.952964    2.468779   -0.147320    0.150594   -0.045160
    9.800000    3.056063    3.070330    2.608081    0.072012    0.230713    0.063749
    9.900000    2.740683    2.802284    2.504362   -0.123679    0.022967    0.040066
   10.000000    2.977528    2.878642    2.581498   -0.190928   -0.242117    0.083714
   10.100000    2.907891    2.790653    2.710135   -0.028390   -0.171779    0.150520
   10.200000    3.361742    2.961035    2.917345   -0.082633   -0.373178    0.370062
   10.300000    3.068442    2.877939    2.632930   -0.120783   -0.326030    0.411112
   10.400000    3.064464    2.985493    2.542681   -0.077355   -0.213393    0.358599
   10.500000    3.149216    2.887462    2.623617   -0.211033   -0.074913    0.179860
   10.600000    2.894595    2.913960    2.576995    0.024440   -0.077332    0.297268
   10.700000    2.928374    3.263814    2.749325    0.106656    0.136543    0.155717
   10.800000    2.923045    3.166738    2.791823    0.116617    0.113993    0.111479
   10.900000    2.727823    2.809769    2.648278    0.124388    0.014662    0.252821
   11.000000    3.043884    3.031571    2.891744   -0.004018   -0.142406    0.349713
   11.100000    2.833478    2.885852    2.575443   -0.075791   -0.230617    0.320313
   11.200000    2.720005    2.710384    2.376167   -0.162995   -0.170885    0.118709
   11.300000    2.703321    2.808544    2.400089   -0.140955   -0.104017   -0.008773
   11.400000    2.693123    2.822842    2.534610    0.139399   -0.018532   -0.144322
   11.500000    2.795624    2.783213    2.774059    0.087234    0.074975   -0.192093
   11.600000    2.782310    2.750800    2.650261    0.177761   -0.004116   -0.198527
   11.700000    2.647691    2.649453    2.803294    0.176977    0.116560   -0.152611
   11.800000    3.045325    3.213536    2.909318    0.691048    0.052729   -0.176315
   11.900000    2.855574    3.259351    2.462415    0.815228   -0.061177   -0.062487
   12.000000    2.666019    2.910238    2.236729    0.568246   -0.005903    0.076986
   12.100000    2.515121    2.856692    2.431127    0.365740   -0.020065   -0.047125
   12.200000    2.788115    3.021312    2.435117    0.268233   -0.086584    0.059318
   12.300000    2.536318    2.653895    2.415911    0.231349    0.026083    0.048089
   12.400000    2.619680    2.604222    2.455327    0.193938    0.088051    0.002872
   12.500000    2.547840    2.547051    2.525963    0.123389    0.063551   -0.069917
   12.600000    2.593410    2.766804    2.558527   -0.058941    0.032451   -0.097021
   13.000000    2.924606    2.770602    2.980913   -0.090465    0.062667   -0.067591
   13.500000    2.683666    2.881004    2.499901    0.153903    0.114144   -0.153748
   14.000000    2.799254    2.522758    2.547588   -0.093030    0.068033   -0.089964
   14.500000    2.470856    2.188699    2.582564   -0.185454    0.181726   -0.222548
   15.000000    2.160238    2.062648    2.687404   -0.210435    0.334234   -0.338761
   15.500000    1.971164    1.889662    2.418142   -0.080949    0.217354   -0.325391
   16.000000    1.838153    1.865939    2.603199    0.011511    0.244818   -0.298434
   16.500000    1.926464    1.748935    2.127870   -0.067112    0.031105   -0.086634
   17.000000    2.006285    1.921127    2.248352   -0.051729    0.102335   -0.039362
   17.500000    2.040725    2.081385    2.142453   -0.106166   -0.201202    0.190024
   18.000000    2.273682    1.980662    2.191456   -0.312930   -0.031544    0.048309
   18.500000    1.948602    1.923457    1.809320   -0.083991   -0.088991    0.080385
   19.000000    1.727318    1.671177    1.753260   -0.098346   -0.073174    0.160606
   19.500000    1.566403    1.629572    1.560457    0.003869   -0.090501    0.060568
   20.000000    1.480426    1.510574    1.427488   -0.049961   -0.056465    0.076566
   20.500000    1.368360    1.380578    1.357810    0.097726    0.022662   -0.022732
   21.000000    1.243617    1.276963    1.094082    0.074134    0.030467   -0.066289
   21.500000    1.125516    1.198675    0.909259    0.088718    0.021129   -0.047093
   22.000000    0.861146    0.962045    0.816635    0.112673    0.048491   -0.069867
   22.500000    0.741186    0.803993    0.797182    0.076430    0.014818   -0.017102
   23.000000    0.690230    0.754137    0.702970    0.062357    0.020875   -0.006528
   23.500000    0.799102    0.803482    0.659760    0.051471   -0.028599   -0.001696
```

Every transition under 30 eV was moved up by the 1.132 eV that brings the gap to HSE06's, with its dipole kept, and ε₁ was found again. That takes the mean static permittivity from 3.13 to 2.90, with principal values from 2.84 to 3.00.

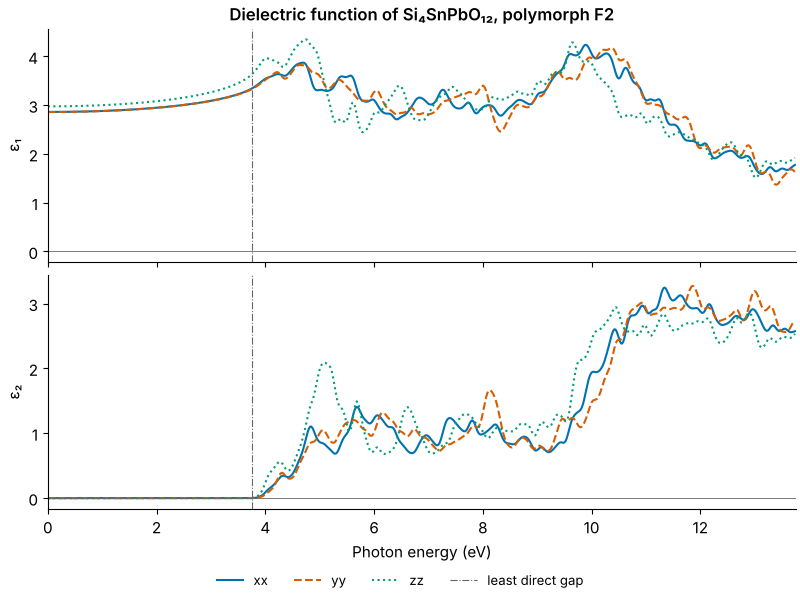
The real (top) and imaginary (bottom) diagonal parts of the dielectric tensor from independent transitions in r²SCAN+rVV10, moved up by 1.13 eV to HSE06's gap, smoothed by 0.05 eV.

The table gives the tensor that results, in the axes above, each value as a mean over 0.02 eV. The complex index is n + ik = √ε, the absorption coefficient is α = 4πk/λ, and the reflectance face on is |(√ε − 1)/(√ε + 1)|². In the table n, k and α are those of the mean of the tensor's diagonal, and R is the mean over its three principal polarisations.

| Energy (eV) | ε₁ xx | ε₁ yy | ε₁ zz | ε₁ xy | ε₁ xz | ε₁ yz | ε₂ xx | ε₂ yy | ε₂ zz | ε₂ xy | ε₂ xz | ε₂ yz | n | k | α (1/µm) | R (%) |
| --- | --- | --- | --- | --- | --- | --- | --- | --- | --- | --- | --- | --- | --- | --- | --- | --- |
| 0.0 | 2.86 | 2.86 | 2.98 | -0.02 | 0.04 | -0.03 | 0.00 | 0.00 | 0.00 | 0.00 | 0.00 | 0.00 | 1.703 | 0.000 | 0.00 | 6.8 |
| 0.5 | 2.87 | 2.86 | 2.98 | -0.02 | 0.04 | -0.03 | 0.00 | 0.00 | 0.00 | 0.00 | 0.00 | 0.00 | 1.704 | 0.000 | 0.00 | 6.8 |
| 1.0 | 2.88 | 2.88 | 3.00 | -0.02 | 0.04 | -0.03 | 0.00 | 0.00 | 0.00 | 0.00 | 0.00 | 0.00 | 1.709 | 0.000 | 0.00 | 6.8 |
| 1.5 | 2.91 | 2.91 | 3.03 | -0.02 | 0.05 | -0.03 | 0.00 | 0.00 | 0.00 | 0.00 | 0.00 | 0.00 | 1.717 | 0.000 | 0.00 | 7.0 |
| 2.0 | 2.95 | 2.95 | 3.08 | -0.02 | 0.05 | -0.04 | 0.00 | 0.00 | 0.00 | 0.00 | 0.00 | 0.00 | 1.730 | 0.000 | 0.00 | 7.1 |
| 2.5 | 3.01 | 3.00 | 3.15 | -0.02 | 0.05 | -0.04 | 0.00 | 0.00 | 0.00 | 0.00 | 0.00 | 0.00 | 1.748 | 0.000 | 0.00 | 7.4 |
| 2.8 | 3.05 | 3.05 | 3.21 | -0.02 | 0.05 | -0.04 | 0.00 | 0.00 | 0.00 | 0.00 | 0.00 | 0.00 | 1.762 | 0.000 | 0.00 | 7.6 |
| 2.9 | 3.07 | 3.07 | 3.24 | -0.03 | 0.05 | -0.04 | 0.00 | 0.00 | 0.00 | 0.00 | 0.00 | 0.00 | 1.768 | 0.000 | 0.00 | 7.7 |
| 3.0 | 3.09 | 3.09 | 3.26 | -0.03 | 0.05 | -0.04 | 0.00 | 0.00 | 0.00 | 0.00 | 0.00 | 0.00 | 1.774 | 0.000 | 0.00 | 7.8 |
| 3.1 | 3.11 | 3.11 | 3.29 | -0.03 | 0.05 | -0.04 | 0.00 | 0.00 | 0.00 | 0.00 | 0.00 | 0.00 | 1.781 | 0.000 | 0.00 | 7.9 |
| 3.2 | 3.14 | 3.13 | 3.33 | -0.03 | 0.05 | -0.04 | 0.00 | 0.00 | 0.00 | 0.00 | 0.00 | 0.00 | 1.788 | 0.000 | 0.00 | 8.0 |
| 3.3 | 3.16 | 3.16 | 3.36 | -0.03 | 0.05 | -0.04 | 0.00 | 0.00 | 0.00 | 0.00 | 0.00 | 0.00 | 1.796 | 0.000 | 0.00 | 8.1 |
| 3.4 | 3.19 | 3.19 | 3.40 | -0.03 | 0.05 | -0.04 | 0.00 | 0.00 | 0.00 | 0.00 | 0.00 | 0.00 | 1.806 | 0.000 | 0.00 | 8.2 |
| 3.5 | 3.22 | 3.22 | 3.45 | -0.03 | 0.05 | -0.04 | 0.00 | 0.00 | 0.00 | 0.00 | 0.00 | 0.00 | 1.816 | 0.000 | 0.00 | 8.4 |
| 3.6 | 3.26 | 3.26 | 3.51 | -0.03 | 0.05 | -0.04 | 0.00 | 0.00 | 0.00 | 0.00 | 0.00 | 0.00 | 1.828 | 0.000 | 0.00 | 8.6 |
| 3.7 | 3.31 | 3.30 | 3.58 | -0.03 | 0.04 | -0.03 | 0.00 | 0.00 | 0.00 | 0.00 | 0.00 | 0.00 | 1.843 | 0.000 | 0.00 | 8.8 |
| 3.8 | 3.37 | 3.36 | 3.68 | -0.04 | 0.02 | -0.02 | 0.00 | 0.00 | 0.00 | 0.00 | 0.00 | 0.00 | 1.863 | 0.000 | 0.01 | 9.1 |
| 3.9 | 3.45 | 3.43 | 3.83 | -0.05 | -0.02 | 0.00 | 0.02 | 0.01 | 0.05 | -0.01 | -0.03 | 0.02 | 1.890 | 0.008 | 0.30 | 9.5 |
| 4.0 | 3.56 | 3.53 | 4.02 | -0.04 | -0.06 | 0.02 | 0.08 | 0.05 | 0.21 | -0.03 | -0.11 | 0.08 | 1.924 | 0.029 | 1.17 | 10.0 |
| 4.1 | 3.58 | 3.59 | 3.92 | 0.01 | 0.06 | -0.05 | 0.16 | 0.12 | 0.40 | -0.03 | -0.21 | 0.13 | 1.923 | 0.059 | 2.45 | 10.0 |
| 4.2 | 3.64 | 3.70 | 3.92 | 0.03 | 0.15 | -0.09 | 0.24 | 0.22 | 0.51 | 0.01 | -0.26 | 0.14 | 1.939 | 0.084 | 3.56 | 10.3 |
| 4.3 | 3.63 | 3.60 | 3.77 | -0.02 | 0.32 | -0.22 | 0.36 | 0.47 | 0.60 | 0.05 | -0.25 | 0.24 | 1.919 | 0.124 | 5.41 | 10.2 |
| 4.4 | 3.60 | 3.56 | 3.85 | -0.03 | 0.46 | -0.33 | 0.30 | 0.28 | 0.39 | 0.05 | -0.11 | 0.05 | 1.918 | 0.084 | 3.73 | 9.9 |
| 4.5 | 3.76 | 3.69 | 4.10 | -0.07 | 0.53 | -0.31 | 0.35 | 0.28 | 0.48 | 0.08 | 0.05 | -0.01 | 1.964 | 0.094 | 4.30 | 10.6 |
| 4.6 | 3.86 | 3.85 | 4.25 | -0.16 | 0.48 | -0.36 | 0.55 | 0.47 | 0.70 | 0.07 | 0.29 | -0.05 | 2.002 | 0.143 | 6.68 | 11.3 |
| 4.7 | 3.89 | 3.80 | 4.32 | -0.24 | 0.36 | -0.38 | 0.71 | 0.61 | 0.88 | -0.05 | 0.33 | -0.22 | 2.008 | 0.183 | 8.70 | 11.5 |
| 4.8 | 3.73 | 3.75 | 4.28 | -0.19 | 0.20 | -0.19 | 1.16 | 0.89 | 1.45 | -0.21 | 0.55 | -0.44 | 2.001 | 0.291 | 14.15 | 12.0 |
| 4.9 | 3.27 | 3.64 | 4.20 | 0.03 | -0.09 | -0.07 | 1.00 | 0.79 | 1.51 | -0.32 | 0.39 | -0.26 | 1.945 | 0.283 | 14.05 | 11.2 |
| 5.0 | 3.32 | 3.62 | 3.85 | 0.20 | -0.15 | -0.06 | 0.83 | 1.00 | 2.06 | -0.16 | 0.18 | -0.25 | 1.926 | 0.337 | 17.06 | 11.3 |
| 5.1 | 3.26 | 3.32 | 3.33 | 0.19 | -0.06 | -0.09 | 0.84 | 1.06 | 2.12 | -0.05 | 0.14 | -0.24 | 1.853 | 0.362 | 18.73 | 10.6 |
| 5.2 | 3.30 | 3.34 | 3.05 | 0.18 | -0.04 | -0.10 | 0.74 | 0.87 | 2.08 | 0.03 | 0.09 | -0.40 | 1.829 | 0.336 | 17.69 | 10.2 |
| 5.3 | 3.45 | 3.54 | 2.62 | 0.08 | 0.10 | 0.14 | 0.62 | 0.85 | 1.46 | 0.12 | 0.07 | -0.36 | 1.810 | 0.270 | 14.53 | 9.5 |
| 5.4 | 3.62 | 3.52 | 2.81 | 0.03 | 0.19 | 0.22 | 0.87 | 1.08 | 1.36 | 0.04 | 0.21 | -0.21 | 1.846 | 0.299 | 16.39 | 10.0 |
| 5.5 | 3.55 | 3.37 | 2.52 | 0.12 | -0.01 | 0.25 | 0.98 | 1.21 | 1.09 | 0.16 | 0.25 | -0.16 | 1.800 | 0.303 | 16.90 | 9.3 |
| 5.6 | 3.67 | 3.29 | 3.26 | -0.07 | 0.12 | 0.12 | 1.21 | 1.21 | 1.04 | 0.20 | 0.25 | -0.08 | 1.871 | 0.308 | 17.46 | 10.3 |
| 5.7 | 3.19 | 3.12 | 2.57 | -0.09 | -0.29 | 0.19 | 1.43 | 1.16 | 1.61 | 0.12 | 0.47 | -0.10 | 1.765 | 0.397 | 22.93 | 9.9 |
| 5.8 | 3.11 | 3.14 | 2.44 | -0.05 | -0.24 | 0.15 | 1.18 | 0.99 | 1.01 | 0.16 | 0.09 | 0.00 | 1.729 | 0.307 | 18.02 | 8.3 |
| 5.9 | 3.03 | 3.02 | 2.51 | -0.21 | -0.22 | 0.09 | 1.12 | 0.96 | 0.77 | 0.15 | 0.11 | 0.01 | 1.713 | 0.277 | 16.57 | 7.9 |
| 6.0 | 3.16 | 3.29 | 2.92 | -0.25 | -0.13 | 0.05 | 1.25 | 0.97 | 0.70 | -0.02 | 0.12 | -0.11 | 1.788 | 0.273 | 16.57 | 8.9 |
| 6.1 | 2.91 | 3.29 | 2.77 | -0.08 | -0.24 | 0.25 | 1.26 | 1.34 | 0.76 | -0.04 | 0.08 | -0.08 | 1.758 | 0.319 | 19.71 | 8.8 |
| 6.2 | 2.82 | 2.99 | 3.05 | -0.11 | -0.35 | 0.29 | 1.15 | 1.33 | 0.68 | 0.03 | -0.09 | 0.12 | 1.745 | 0.302 | 19.00 | 8.5 |
| 6.3 | 2.86 | 2.93 | 3.15 | -0.16 | -0.17 | 0.16 | 1.06 | 1.15 | 0.69 | 0.08 | -0.15 | 0.17 | 1.749 | 0.277 | 17.70 | 8.4 |
| 6.4 | 2.64 | 2.75 | 3.33 | -0.30 | -0.01 | 0.04 | 1.03 | 1.11 | 0.77 | -0.04 | -0.17 | 0.17 | 1.728 | 0.281 | 18.20 | 8.2 |
| 6.5 | 2.78 | 2.86 | 3.41 | -0.18 | -0.09 | 0.08 | 0.85 | 1.04 | 1.19 | -0.11 | -0.04 | 0.13 | 1.761 | 0.292 | 19.24 | 8.6 |
| 6.6 | 2.80 | 2.83 | 3.05 | -0.29 | -0.17 | 0.13 | 0.73 | 0.91 | 1.45 | -0.08 | -0.17 | 0.15 | 1.727 | 0.298 | 19.91 | 8.2 |
| 6.7 | 2.96 | 2.99 | 2.72 | -0.27 | 0.02 | 0.03 | 0.70 | 1.08 | 1.34 | -0.29 | -0.36 | 0.45 | 1.727 | 0.300 | 20.40 | 8.4 |
| 6.8 | 3.19 | 2.76 | 2.70 | -0.13 | 0.21 | -0.30 | 0.80 | 1.00 | 1.05 | -0.38 | -0.31 | 0.27 | 1.720 | 0.276 | 19.02 | 8.3 |
| 6.9 | 3.12 | 2.84 | 2.64 | 0.04 | 0.36 | -0.30 | 0.94 | 0.95 | 0.95 | -0.37 | -0.16 | 0.17 | 1.716 | 0.275 | 19.24 | 8.1 |
| 7.0 | 2.98 | 2.78 | 2.80 | 0.09 | 0.35 | -0.35 | 1.00 | 0.92 | 0.72 | -0.31 | 0.07 | 0.01 | 1.708 | 0.257 | 18.24 | 7.7 |
| 7.1 | 3.03 | 2.86 | 3.04 | 0.15 | 0.21 | -0.25 | 0.88 | 0.83 | 0.70 | -0.22 | 0.13 | -0.09 | 1.740 | 0.231 | 16.62 | 8.0 |
| 7.2 | 3.26 | 2.99 | 3.18 | 0.11 | 0.17 | -0.16 | 0.78 | 0.70 | 0.76 | -0.11 | 0.19 | -0.14 | 1.785 | 0.209 | 15.22 | 8.5 |
| 7.3 | 3.34 | 3.12 | 3.19 | 0.04 | 0.08 | -0.18 | 1.18 | 0.82 | 0.85 | -0.20 | 0.15 | -0.02 | 1.813 | 0.262 | 19.38 | 9.2 |
| 7.4 | 3.08 | 3.10 | 3.39 | 0.22 | 0.02 | -0.25 | 1.23 | 0.78 | 0.88 | -0.28 | 0.05 | -0.06 | 1.805 | 0.267 | 20.02 | 9.2 |
| 7.5 | 2.94 | 3.16 | 3.31 | 0.27 | 0.08 | -0.24 | 1.14 | 0.89 | 1.21 | -0.12 | 0.06 | -0.22 | 1.797 | 0.300 | 22.83 | 9.2 |
| 7.6 | 2.95 | 3.24 | 3.28 | 0.28 | 0.17 | -0.13 | 1.07 | 0.95 | 1.26 | -0.05 | 0.08 | -0.21 | 1.802 | 0.304 | 23.43 | 9.3 |
| 7.7 | 3.06 | 3.24 | 3.07 | 0.28 | 0.11 | -0.16 | 1.00 | 0.96 | 1.30 | 0.08 | 0.11 | -0.26 | 1.793 | 0.304 | 23.72 | 9.1 |
| 7.8 | 2.97 | 3.26 | 2.95 | 0.25 | 0.05 | 0.01 | 1.29 | 1.13 | 1.27 | 0.14 | 0.15 | -0.32 | 1.783 | 0.345 | 27.24 | 9.4 |
| 7.9 | 2.77 | 3.18 | 2.93 | 0.14 | 0.13 | 0.09 | 0.95 | 0.99 | 1.06 | 0.17 | -0.01 | -0.21 | 1.744 | 0.287 | 23.02 | 8.4 |
| 8.0 | 2.94 | 3.48 | 2.84 | 0.18 | 0.32 | 0.20 | 1.01 | 1.25 | 1.06 | 0.27 | 0.07 | -0.15 | 1.784 | 0.310 | 25.15 | 9.0 |
| 8.1 | 3.01 | 3.15 | 3.04 | -0.04 | 0.26 | -0.02 | 1.07 | 1.78 | 0.89 | 0.39 | 0.28 | -0.03 | 1.786 | 0.349 | 28.65 | 9.5 |
| 8.2 | 3.00 | 2.77 | 3.20 | -0.22 | 0.16 | 0.04 | 1.15 | 1.63 | 1.09 | 0.23 | 0.41 | -0.17 | 1.768 | 0.365 | 30.31 | 9.5 |
| 8.3 | 2.75 | 2.41 | 3.10 | -0.23 | 0.01 | 0.09 | 1.08 | 1.31 | 1.09 | 0.07 | 0.40 | -0.14 | 1.694 | 0.341 | 28.71 | 8.3 |
| 8.4 | 2.85 | 2.54 | 3.13 | -0.20 | -0.06 | -0.01 | 0.84 | 0.88 | 1.02 | 0.00 | 0.34 | -0.08 | 1.706 | 0.268 | 22.79 | 7.8 |
| 8.5 | 2.96 | 2.77 | 3.15 | -0.15 | -0.15 | 0.06 | 0.86 | 0.79 | 1.04 | -0.02 | 0.26 | -0.14 | 1.740 | 0.257 | 22.18 | 8.2 |
| 8.6 | 3.07 | 3.02 | 3.28 | -0.17 | -0.04 | 0.04 | 0.80 | 0.80 | 1.02 | -0.02 | 0.28 | -0.09 | 1.785 | 0.245 | 21.39 | 8.7 |
| 8.7 | 3.11 | 2.98 | 3.23 | -0.18 | -0.16 | 0.05 | 0.94 | 0.93 | 1.18 | -0.10 | 0.31 | -0.15 | 1.786 | 0.284 | 25.02 | 9.0 |
| 8.8 | 3.04 | 2.95 | 3.27 | -0.08 | -0.20 | 0.15 | 0.94 | 0.89 | 1.12 | -0.14 | 0.28 | -0.13 | 1.778 | 0.276 | 24.65 | 8.9 |
| 8.9 | 2.97 | 2.98 | 3.12 | -0.01 | -0.35 | 0.20 | 0.79 | 0.72 | 0.98 | -0.10 | 0.21 | -0.04 | 1.755 | 0.236 | 21.30 | 8.3 |
| 9.0 | 3.25 | 3.21 | 3.55 | -0.03 | -0.25 | 0.15 | 0.71 | 0.81 | 0.96 | -0.03 | 0.04 | 0.06 | 1.840 | 0.224 | 20.47 | 9.3 |
| 9.1 | 3.21 | 3.15 | 3.37 | -0.11 | -0.30 | 0.10 | 0.83 | 0.75 | 1.25 | -0.01 | 0.09 | 0.04 | 1.819 | 0.260 | 23.98 | 9.2 |
| 9.2 | 3.36 | 3.36 | 3.46 | -0.20 | -0.18 | -0.02 | 0.68 | 0.73 | 1.07 | -0.10 | 0.00 | 0.11 | 1.856 | 0.222 | 20.75 | 9.5 |
| 9.3 | 3.58 | 3.68 | 3.75 | -0.12 | -0.22 | 0.02 | 0.76 | 0.86 | 1.20 | -0.19 | 0.07 | 0.00 | 1.931 | 0.243 | 22.94 | 10.7 |
| 9.4 | 3.72 | 3.75 | 3.65 | -0.12 | -0.26 | 0.02 | 0.87 | 1.09 | 1.26 | -0.24 | 0.00 | 0.07 | 1.945 | 0.276 | 26.31 | 11.1 |
| 9.5 | 3.78 | 3.43 | 3.69 | 0.07 | -0.26 | -0.01 | 0.76 | 1.19 | 1.17 | -0.17 | -0.11 | 0.06 | 1.926 | 0.271 | 26.08 | 10.8 |
| 9.6 | 4.09 | 3.60 | 4.30 | 0.05 | -0.17 | -0.22 | 1.16 | 1.24 | 1.26 | -0.15 | -0.22 | 0.12 | 2.022 | 0.301 | 29.29 | 12.3 |
| 9.7 | 4.00 | 3.47 | 4.21 | -0.05 | 0.00 | -0.17 | 1.28 | 1.20 | 1.94 | -0.15 | -0.20 | -0.17 | 2.007 | 0.367 | 36.12 | 12.5 |
| 9.8 | 4.03 | 3.66 | 3.78 | 0.03 | 0.05 | 0.01 | 1.32 | 1.02 | 2.15 | -0.22 | -0.20 | -0.11 | 1.991 | 0.377 | 37.41 | 12.5 |
| 9.9 | 4.32 | 3.92 | 3.89 | 0.05 | 0.19 | -0.11 | 1.69 | 1.23 | 2.24 | -0.21 | -0.07 | -0.01 | 2.053 | 0.418 | 41.99 | 13.6 |
| 10.0 | 4.03 | 3.99 | 3.94 | 0.16 | 0.23 | -0.22 | 2.01 | 1.58 | 2.51 | -0.17 | 0.09 | -0.24 | 2.057 | 0.495 | 50.15 | 14.2 |
| 10.1 | 3.96 | 3.98 | 3.62 | 0.20 | 0.01 | -0.01 | 1.90 | 1.47 | 2.58 | -0.16 | 0.34 | -0.40 | 2.023 | 0.490 | 50.20 | 14.0 |
| 10.2 | 4.02 | 4.18 | 3.51 | 0.15 | -0.27 | 0.23 | 1.97 | 1.72 | 2.66 | -0.01 | 0.08 | -0.29 | 2.043 | 0.519 | 53.63 | 14.5 |
| 10.3 | 4.09 | 4.10 | 3.36 | 0.13 | -0.21 | 0.27 | 2.28 | 1.92 | 2.75 | -0.01 | -0.12 | -0.11 | 2.042 | 0.567 | 59.19 | 14.9 |
| 10.4 | 3.89 | 4.24 | 3.28 | -0.08 | 0.03 | 0.12 | 2.65 | 2.17 | 2.89 | -0.08 | -0.20 | -0.06 | 2.049 | 0.628 | 66.19 | 15.6 |
| 10.5 | 3.41 | 3.81 | 2.72 | 0.07 | 0.20 | 0.22 | 2.46 | 2.43 | 2.89 | -0.14 | -0.02 | -0.07 | 1.940 | 0.668 | 71.11 | 14.9 |
| 10.6 | 3.84 | 3.98 | 2.76 | 0.06 | 0.08 | 0.21 | 2.37 | 2.51 | 2.64 | -0.07 | 0.10 | 0.05 | 1.981 | 0.633 | 68.04 | 14.8 |
| 10.7 | 3.61 | 3.77 | 2.85 | 0.03 | -0.03 | 0.18 | 2.88 | 2.95 | 2.60 | -0.13 | 0.04 | 0.14 | 1.978 | 0.710 | 77.02 | 15.6 |
| 10.8 | 3.45 | 3.54 | 2.73 | 0.12 | 0.04 | 0.07 | 2.85 | 2.98 | 2.62 | -0.18 | -0.06 | 0.14 | 1.941 | 0.725 | 79.38 | 15.4 |
| 10.9 | 3.40 | 3.34 | 2.91 | 0.15 | 0.13 | -0.02 | 3.00 | 3.00 | 2.48 | 0.02 | -0.01 | 0.27 | 1.937 | 0.730 | 80.61 | 15.4 |
| 11.0 | 2.98 | 2.94 | 2.52 | -0.01 | 0.11 | -0.29 | 2.84 | 2.88 | 2.73 | -0.07 | 0.04 | 0.17 | 1.843 | 0.764 | 85.17 | 15.0 |
| 11.1 | 3.18 | 3.09 | 2.78 | 0.08 | 0.17 | -0.32 | 2.91 | 2.80 | 2.43 | -0.18 | 0.03 | -0.12 | 1.881 | 0.722 | 81.18 | 14.7 |
| 11.2 | 3.07 | 2.96 | 2.77 | 0.16 | 0.25 | -0.11 | 2.82 | 2.79 | 2.62 | -0.04 | 0.05 | -0.19 | 1.864 | 0.736 | 83.54 | 14.7 |
| 11.3 | 3.07 | 2.95 | 2.64 | 0.08 | 0.27 | -0.14 | 3.28 | 2.96 | 2.92 | -0.10 | 0.30 | -0.31 | 1.882 | 0.810 | 92.82 | 16.0 |
| 11.4 | 2.58 | 2.79 | 2.31 | 0.12 | 0.06 | 0.07 | 3.16 | 2.88 | 2.67 | -0.18 | 0.45 | -0.34 | 1.793 | 0.810 | 93.55 | 15.2 |
| 11.5 | 2.63 | 2.80 | 2.38 | 0.17 | -0.08 | 0.19 | 3.01 | 2.94 | 2.54 | -0.12 | 0.35 | -0.26 | 1.795 | 0.788 | 91.89 | 14.9 |
| 11.6 | 2.56 | 2.70 | 2.45 | 0.19 | -0.15 | 0.23 | 3.15 | 2.89 | 2.62 | -0.24 | 0.22 | -0.11 | 1.793 | 0.805 | 94.60 | 15.2 |
| 11.7 | 2.23 | 2.75 | 2.36 | 0.43 | -0.08 | 0.20 | 3.12 | 2.91 | 2.73 | -0.07 | 0.32 | -0.11 | 1.769 | 0.825 | 97.88 | 15.5 |
| 11.8 | 2.24 | 2.63 | 2.32 | 0.26 | -0.26 | 0.26 | 2.94 | 3.18 | 2.76 | 0.13 | 0.25 | 0.02 | 1.762 | 0.840 | 100.49 | 15.6 |
| 11.9 | 2.28 | 2.25 | 2.39 | 0.09 | -0.16 | 0.09 | 2.92 | 3.23 | 2.69 | 0.25 | 0.13 | 0.09 | 1.738 | 0.847 | 102.20 | 15.4 |
| 12.0 | 2.08 | 2.00 | 2.15 | 0.07 | -0.06 | -0.02 | 2.88 | 2.96 | 2.71 | 0.12 | 0.25 | 0.01 | 1.674 | 0.851 | 103.52 | 15.0 |
| 12.1 | 2.29 | 2.24 | 2.20 | -0.01 | -0.17 | -0.08 | 2.91 | 2.96 | 2.76 | 0.11 | 0.32 | -0.08 | 1.716 | 0.838 | 102.79 | 15.1 |
| 12.2 | 1.92 | 2.08 | 1.86 | 0.07 | -0.33 | 0.00 | 3.08 | 2.96 | 2.75 | -0.05 | 0.40 | -0.19 | 1.654 | 0.885 | 109.42 | 15.6 |
| 12.3 | 1.94 | 2.04 | 1.92 | 0.12 | -0.49 | 0.12 | 2.73 | 2.68 | 2.39 | -0.18 | 0.24 | -0.23 | 1.617 | 0.804 | 100.27 | 14.0 |
| 12.4 | 2.03 | 2.16 | 2.09 | 0.29 | -0.49 | 0.23 | 2.63 | 2.73 | 2.36 | -0.14 | 0.02 | -0.16 | 1.644 | 0.782 | 98.29 | 13.8 |
| 12.5 | 2.03 | 2.17 | 2.21 | 0.43 | -0.40 | 0.23 | 2.69 | 2.75 | 2.46 | 0.06 | -0.12 | -0.02 | 1.662 | 0.792 | 100.33 | 14.1 |
| 12.6 | 2.07 | 2.10 | 2.26 | 0.35 | -0.30 | 0.22 | 2.78 | 2.81 | 2.65 | 0.09 | -0.22 | 0.04 | 1.678 | 0.819 | 104.64 | 14.6 |
| 12.7 | 1.91 | 1.88 | 1.91 | 0.31 | -0.24 | 0.11 | 2.81 | 2.98 | 2.83 | 0.25 | -0.19 | -0.05 | 1.635 | 0.879 | 113.11 | 15.3 |
| 12.8 | 1.89 | 2.05 | 2.06 | 0.39 | -0.11 | 0.17 | 2.77 | 2.70 | 2.69 | 0.17 | -0.21 | 0.06 | 1.639 | 0.830 | 107.62 | 14.4 |
| 12.9 | 2.03 | 2.27 | 1.82 | 0.59 | -0.10 | 0.09 | 2.84 | 2.94 | 2.92 | 0.48 | -0.12 | 0.06 | 1.671 | 0.868 | 113.49 | 15.3 |
| 13.0 | 1.75 | 1.94 | 1.46 | 0.20 | 0.04 | 0.02 | 2.94 | 3.29 | 2.70 | 0.85 | -0.16 | -0.06 | 1.604 | 0.927 | 122.20 | 15.8 |
| 13.1 | 1.58 | 1.60 | 1.64 | -0.19 | -0.02 | 0.11 | 2.79 | 2.99 | 2.29 | 0.60 | 0.10 | -0.04 | 1.539 | 0.874 | 116.05 | 14.6 |
| 13.2 | 1.63 | 1.66 | 1.88 | -0.28 | -0.10 | 0.05 | 2.56 | 2.83 | 2.38 | 0.42 | -0.05 | 0.06 | 1.555 | 0.833 | 111.46 | 14.0 |
| 13.3 | 1.82 | 1.56 | 1.76 | -0.22 | -0.07 | 0.10 | 2.72 | 3.11 | 2.53 | 0.27 | 0.03 | -0.06 | 1.579 | 0.883 | 118.98 | 15.1 |
| 13.4 | 1.58 | 1.34 | 1.84 | -0.33 | -0.12 | 0.15 | 2.57 | 2.73 | 2.39 | 0.27 | 0.03 | 0.01 | 1.517 | 0.846 | 114.88 | 14.2 |
| 13.5 | 1.73 | 1.54 | 1.84 | -0.26 | -0.16 | 0.17 | 2.57 | 2.52 | 2.53 | 0.15 | 0.02 | 0.04 | 1.543 | 0.823 | 112.60 | 13.8 |
| 13.6 | 1.61 | 1.58 | 1.82 | -0.28 | -0.15 | 0.07 | 2.58 | 2.48 | 2.44 | 0.16 | -0.06 | 0.04 | 1.530 | 0.818 | 112.72 | 13.6 |
| 13.7 | 1.77 | 1.68 | 1.93 | -0.33 | -0.13 | 0.06 | 2.58 | 2.76 | 2.47 | 0.01 | -0.05 | 0.02 | 1.574 | 0.827 | 114.88 | 14.0 |
| 14.0 | 1.66 | 1.59 | 1.73 | -0.11 | -0.14 | 0.17 | 2.92 | 2.93 | 2.74 | 0.07 | 0.01 | -0.09 | 1.577 | 0.908 | 128.83 | 15.6 |
| 14.5 | 1.23 | 1.27 | 1.42 | -0.22 | -0.27 | 0.15 | 2.74 | 2.82 | 2.83 | 0.17 | -0.17 | 0.07 | 1.482 | 0.944 | 138.69 | 16.1 |
| 15.0 | 0.92 | 0.64 | 1.31 | -0.36 | -0.10 | 0.15 | 2.95 | 2.77 | 2.63 | 0.01 | -0.07 | -0.02 | 1.396 | 0.996 | 151.46 | 17.4 |
| 15.5 | 0.63 | 0.38 | 0.96 | -0.22 | -0.18 | 0.13 | 2.51 | 2.44 | 2.56 | -0.20 | -0.21 | 0.18 | 1.274 | 0.983 | 154.42 | 17.3 |
| 16.0 | 0.56 | 0.59 | 1.01 | 0.08 | -0.15 | 0.10 | 2.08 | 2.10 | 2.53 | -0.22 | -0.24 | 0.20 | 1.238 | 0.903 | 146.41 | 15.1 |
| 16.5 | 0.62 | 0.69 | 0.74 | 0.05 | 0.06 | -0.02 | 1.92 | 1.85 | 2.44 | -0.04 | -0.27 | 0.19 | 1.196 | 0.865 | 144.67 | 14.0 |
| 17.0 | 0.66 | 0.77 | 0.69 | 0.08 | 0.06 | -0.02 | 1.77 | 1.82 | 2.36 | -0.02 | -0.24 | 0.23 | 1.186 | 0.836 | 143.99 | 13.3 |
| 17.5 | 0.72 | 0.70 | 0.42 | -0.08 | 0.27 | -0.30 | 1.90 | 1.88 | 2.18 | 0.06 | -0.08 | 0.09 | 1.161 | 0.857 | 151.99 | 14.4 |
| 18.0 | 0.75 | 0.84 | 0.53 | 0.01 | 0.21 | -0.13 | 2.01 | 1.86 | 2.04 | -0.16 | -0.02 | 0.00 | 1.183 | 0.833 | 151.89 | 13.5 |
| 18.5 | 0.75 | 0.70 | 0.32 | -0.08 | 0.25 | -0.15 | 1.88 | 1.98 | 2.21 | -0.03 | 0.18 | -0.11 | 1.161 | 0.871 | 163.25 | 14.7 |
| 19.0 | 0.49 | 0.38 | 0.12 | -0.10 | 0.04 | 0.01 | 2.18 | 2.10 | 2.13 | -0.18 | 0.18 | -0.17 | 1.117 | 0.956 | 184.15 | 17.3 |
| 19.5 | 0.21 | 0.20 | 0.11 | 0.12 | 0.08 | -0.06 | 2.03 | 1.91 | 1.86 | -0.08 | 0.05 | 0.00 | 1.028 | 0.939 | 185.67 | 17.7 |
| 20.0 | -0.05 | 0.04 | 0.03 | 0.15 | 0.10 | -0.01 | 1.82 | 1.73 | 1.86 | -0.15 | 0.13 | -0.09 | 0.952 | 0.948 | 192.26 | 19.2 |
| 20.5 | 0.05 | 0.13 | -0.08 | 0.15 | 0.01 | 0.00 | 1.55 | 1.54 | 1.59 | 0.05 | 0.15 | -0.13 | 0.893 | 0.875 | 181.80 | 18.1 |
| 21.0 | -0.06 | -0.02 | -0.13 | 0.13 | -0.10 | 0.08 | 1.55 | 1.54 | 1.46 | -0.09 | 0.07 | -0.05 | 0.850 | 0.891 | 189.67 | 19.3 |
| 21.5 | -0.13 | -0.04 | -0.20 | 0.13 | -0.11 | 0.08 | 1.35 | 1.39 | 1.32 | 0.05 | 0.01 | -0.03 | 0.786 | 0.862 | 187.75 | 20.3 |
| 22.0 | -0.11 | -0.07 | -0.26 | 0.11 | -0.08 | 0.03 | 1.26 | 1.29 | 1.17 | 0.08 | -0.05 | 0.03 | 0.743 | 0.835 | 186.12 | 20.8 |
| 22.5 | -0.08 | -0.07 | -0.24 | 0.09 | -0.06 | 0.03 | 1.15 | 1.22 | 0.95 | 0.12 | -0.04 | 0.03 | 0.701 | 0.789 | 179.86 | 20.9 |
| 23.0 | -0.21 | -0.19 | -0.15 | 0.02 | 0.01 | -0.02 | 0.95 | 1.01 | 0.84 | 0.11 | -0.08 | 0.05 | 0.621 | 0.754 | 175.74 | 22.5 |
| 23.5 | -0.10 | -0.08 | -0.05 | 0.01 | 0.05 | -0.03 | 0.82 | 0.85 | 0.84 | 0.10 | -0.05 | 0.04 | 0.617 | 0.676 | 161.01 | 19.7 |
| 24.0 | 0.04 | 0.01 | -0.01 | 0.00 | 0.06 | -0.03 | 0.75 | 0.76 | 0.69 | 0.05 | -0.02 | 0.04 | 0.611 | 0.599 | 145.77 | 17.3 |
| 24.5 | 0.15 | 0.17 | 0.06 | -0.02 | 0.05 | -0.03 | 0.86 | 0.89 | 0.66 | 0.09 | 0.01 | -0.01 | 0.684 | 0.585 | 145.29 | 14.2 |
| 25.0 | 0.05 | 0.05 | 0.08 | -0.04 | 0.07 | -0.04 | 0.80 | 0.82 | 0.68 | 0.07 | 0.02 | -0.04 | 0.643 | 0.597 | 151.21 | 16.0 |

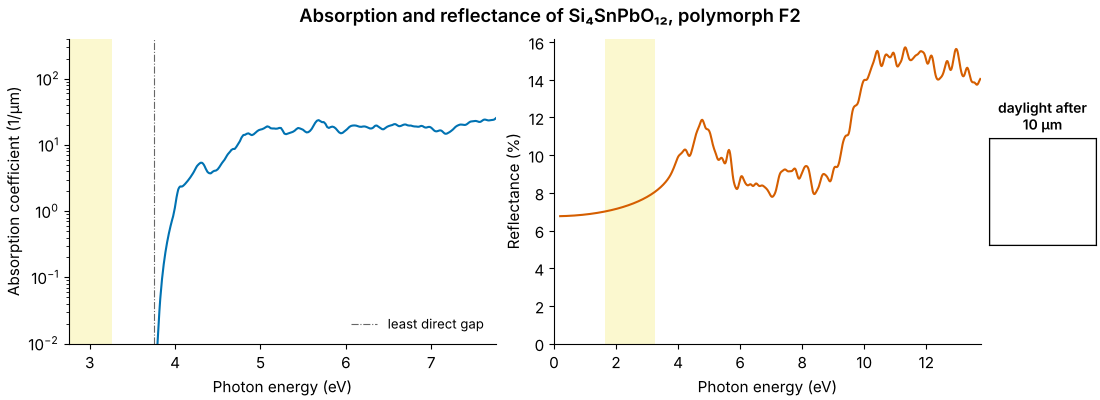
The absorption coefficient of the mean permittivity (left), and the reflectance face on as a mean over polarisations, smoothed by 0.05 eV (middle), moved up by 1.13 eV to HSE06's gap. Yellow marks the visible range. The square is the colour of daylight after 10 µm of the crystal, with no loss to reflection.

Daylight that has passed 10 µm of the crystal has the CIELAB coordinates L* 100, a* 0, b* 0, which is colourless. With no shift it has L* 100, a* -19, b* 44, which is yellow-green. Daylight and the eye are the CIE's standards, D65 and the observer of 1931. Excitons, which are left out, absorb below the gap, and so could colour it.

These are the most prominent peaks of the mean ε₂ between bands below 14 eV, after smoothing by 0.1 eV. The shares are those of the transitions within 0.25 eV of each, by the shells on which they start and end.

| Energy (eV) | ε₂ | Largest shares |
| --- | --- | --- |
| 5.06 | 1.27 | O p → O p 40% and O p → Pb s 40% |
| 8.16 | 1.21 | O p → O p 35%, O p → Pb s 19% and O p → Sn s 16% |
| 11.84 | 2.94 | O p → O p 25%, O p → O s 14% and O p → Pb p 12% |

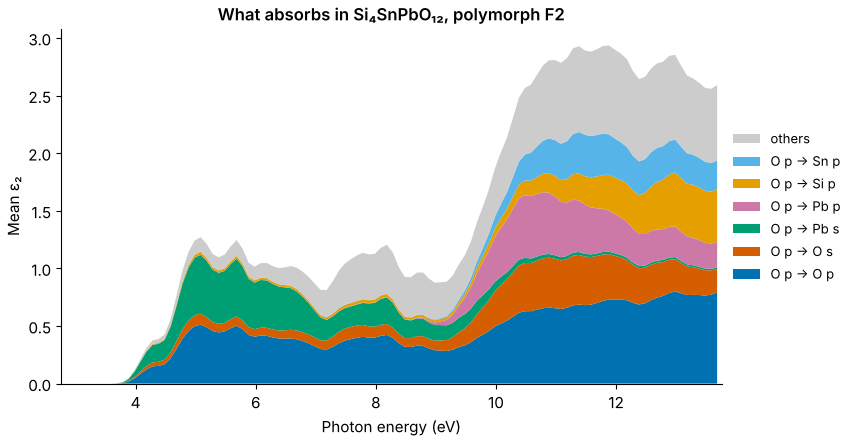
The mean ε₂, moved up by 1.13 eV to HSE06's gap, smoothed by 0.1 eV and split by the shells on which its transitions start and end. The shares are those at the coarser mesh's points, by the states' weights in the atoms' spheres.

#### Energy loss and films

A fast electron loses energy in proportion to −Im(1/ε), which peaks at a plasmon, where ε₁ passes through zero. A peak at which ε₁ stays far from zero comes from transitions between bands, and the main plasmon can lie above the range shown. Local fields, which are left out, move such peaks, and transitions above 30 eV count here only by their static part. The curve is highest near the end of its range, and isn't reliable there, since local fields can damp such a rise strongly and the calculated bands are running out.

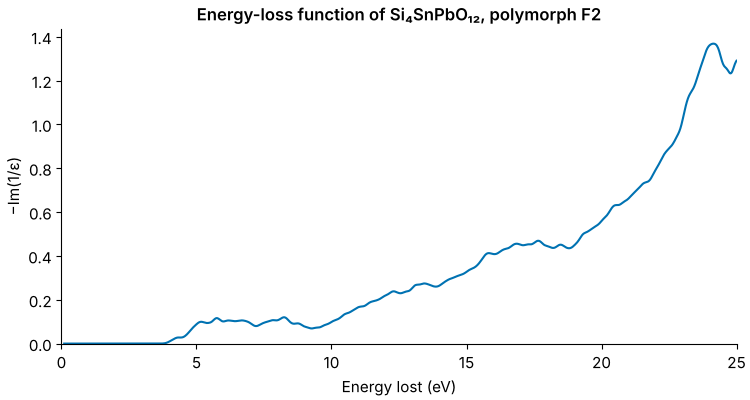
The loss function of the mean permittivity, as fast electrons would see it at small angles, moved up by 1.13 eV to HSE06's gap, smoothed by 0.1 eV.

A free-standing film of thickness d passes the share |(1 − r²) e^(iδ) / (1 − r² e^(2iδ))|² of the light, with r = (√ε − 1)/(√ε + 1) and δ = 2π √ε d/λ. The table gives it in %, for the mean permittivity.

| Wavelength (nm) | 50 nm | 200 nm | 1000 nm |
| --- | --- | --- | --- |
| 193 | 38.9 | 2.7 | 0.0 |
| 248 | 36.6 | 2.7 | 0.0 |
| 355 | 71.5 | 99.2 | 85.4 |
| 405 | 73.7 | 84.9 | 87.0 |
| 486 | 77.9 | 74.9 | 89.2 |
| 589 | 82.5 | 91.5 | 95.9 |
| 656 | 84.9 | 99.1 | 84.9 |
| 1064 | 93.1 | 79.5 | 88.8 |
| 1550 | 96.5 | 76.7 | 90.1 |
| 2500 | 98.6 | 84.9 | 79.5 |

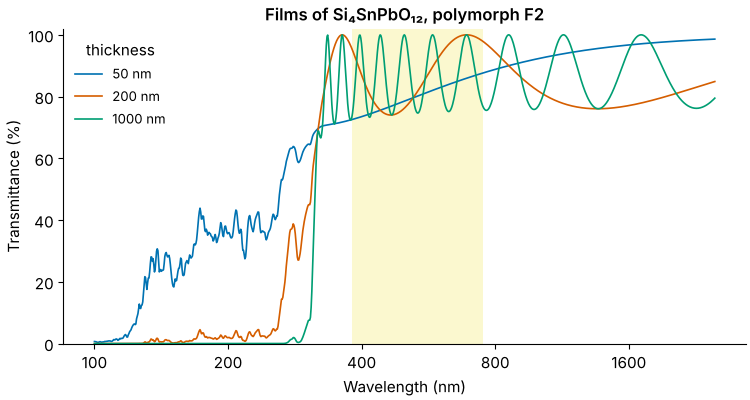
The transmittance of free-standing films of fine grains, with their interference fringes, moved up by 1.13 eV to HSE06's gap. Yellow marks the visible range.

#### Refractive index

Under the gap the principal indices are the roots of the tensor's eigenvalues, and the birefringence is the greatest less the least. The lattice's part, which lowers the index in the infrared, is left out.

| Wavelength (nm) | Least | Middle | Greatest | Mean | Birefringence |
| --- | --- | --- | --- | --- | --- |
| 355 | 1.786 | 1.797 | 1.862 | 1.815 | 0.076 |
| 405 | 1.754 | 1.761 | 1.819 | 1.778 | 0.065 |
| 486 | 1.728 | 1.735 | 1.786 | 1.750 | 0.058 |
| 589 | 1.713 | 1.719 | 1.766 | 1.733 | 0.054 |
| 656 | 1.707 | 1.713 | 1.759 | 1.726 | 0.052 |
| 1064 | 1.693 | 1.698 | 1.742 | 1.711 | 0.049 |
| 1550 | 1.689 | 1.694 | 1.736 | 1.706 | 0.048 |
| 2500 | 1.687 | 1.692 | 1.734 | 1.704 | 0.047 |
| 5000 | 1.685 | 1.691 | 1.732 | 1.703 | 0.047 |

The Abbe number is (n₅₈₉ − 1)/(n₄₈₆ − n₆₅₆) = 0.7327/0.02339 = 31. Infrared phonons and excitons, which are missing, would both lower it.

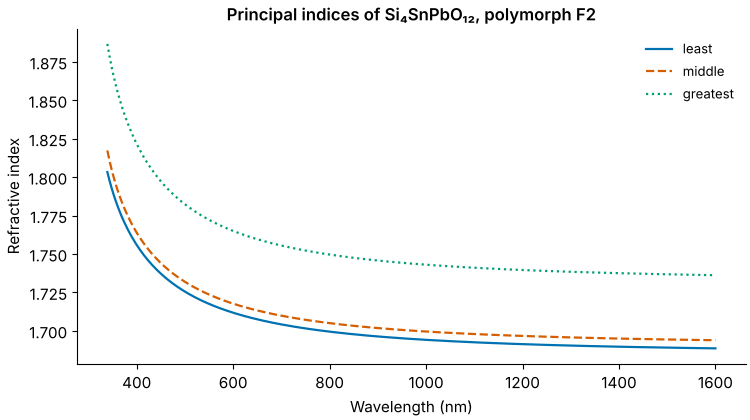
The three principal refractive indices where the crystal doesn't absorb by direct transitions, moved up by 1.13 eV to HSE06's gap. The lattice's part is left out.

Up to 2.82 eV the mean permittivity fits Sellmeier's form n² = 2.1519 + 0.7472 λ²/(λ² − 0.04233), with λ in µm, and misses by 1.2e-04 as a root mean square. From it come the group index, n − λ dn/dλ, and the dispersion of the group velocity, λ³/(2πc²) d²n/dλ². The lattice's part, which turns the dispersion negative in the infrared, is left out.

| Wavelength (nm) | Index | Group index | Dispersion (fs²/mm) |
| --- | --- | --- | --- |
| 486 | 1.750 | 1.864 | 372 |
| 589 | 1.733 | 1.801 | 250 |
| 656 | 1.726 | 1.779 | 207 |
| 1064 | 1.711 | 1.729 | 104 |
| 1550 | 1.707 | 1.715 | 67 |
| 2500 | 1.704 | 1.707 | 40 |

#### Excitons

The gap is indirect, so this is the exciton between the two band edges, and not the one that light makes directly. The band structure's run gave the edges' curvatures along x, y and z, as inverse masses in units of the free electron's: 0.231, 0.283, 0.289 for holes and 1.459, 1.428, 1.701 for electrons. Their means are 0.268 and 1.529, so the reduced mass is μ = 1/(0.268 + 1.529) = 0.556. With the electronic permittivity ε = 2.90, the hydrogen model binds an exciton by 13.606 eV × μ/ε² = 901 meV, at a radius of 0.529 Å × ε/μ = 2.8 Å. That radius is under 8 Å, the least at which the model is trusted here, so the number only says that the exciton is tightly bound.

#### As a solar absorber

A film of thickness d with a mirror behind it absorbs the share 1 − exp(−2αd) of each energy in the standard spectrum AM1.5G (ASTM G173, 1000 W/m²), which gives its short-circuit current J. Its dark current is taken as the emission of a perfect absorber with its gap of 3.6848 eV, without spin–orbit coupling, at 300 K: J₀ = 2πq (kT)³ (x² + 2x + 2) exp(−x)/(h³c²) = 7.06e-56 mA/cm², with q the electron's charge and x the gap over kT. So a weak edge lowers the current, and isn't allowed to raise the open-circuit voltage, V = kT ln(J/J₀ + 1)/q. The efficiency is the greatest power on the diode's curve, J × V × the fill factor, over the sunlight's. All the sunlight above the gap would give 0.2 mA/cm² and 0.6%, which is Shockley and Queisser's limit. Defects, reflection and transport are left out.

| Thickness (nm) | J (mA/cm²) | Share of the light above the gap (%) | V (V) | Fill factor | Efficiency (%) |
| --- | --- | --- | --- | --- | --- |
| 50 | 0.00 | 1 | 3.130 | 0.952 | 0.0 |
| 100 | 0.01 | 3 | 3.147 | 0.953 | 0.0 |
| 200 | 0.01 | 5 | 3.163 | 0.953 | 0.0 |
| 500 | 0.02 | 10 | 3.181 | 0.953 | 0.1 |
| 1000 | 0.03 | 15 | 3.193 | 0.953 | 0.1 |
| 2000 | 0.04 | 22 | 3.202 | 0.953 | 0.1 |
| 5000 | 0.06 | 30 | 3.210 | 0.953 | 0.2 |

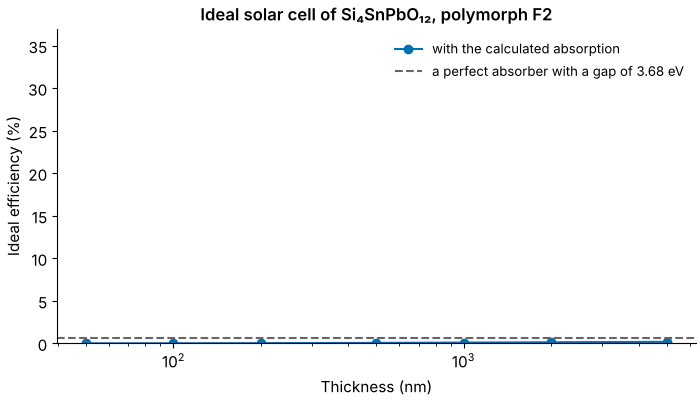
An ideal solar cell's efficiency against the film's thickness, with two passes of the light and a perfect absorber's dark current.

#### Error bars

Each value was found again from the coarser mesh's spectrum, and with the gap raised by its own error bar. Its error bar is the root of the sum of the two changes' squares. That covers the sampling of the Brillouin zone alone. The last column has each value with r²SCAN+rVV10's own gap, and so shows how much it hangs on the functional. Neither covers excitons, local fields or the lattice's motion.

|  | Finer mesh | Coarser mesh | Gap raised by its error bar | ± | With no shift |
| --- | --- | --- | --- | --- | --- |
| Mean electronic permittivity after the shift | 2.899 | 2.900 | 2.899 | 0.001 | 3.131 |
| Least principal permittivity | 2.840 | 2.840 | 2.840 | 0.000 | 3.057 |
| Greatest principal permittivity | 3.000 | 3.000 | 3.000 | 0.001 | 3.257 |
| Mean index at 589 nm | 1.7327 | 1.7329 | 1.7327 | 0.0002 | 1.8275 |
| Birefringence at 589 nm without local fields | 0.0535 | 0.0535 | 0.0535 | 0.0000 | 0.0719 |
| Abbe number | 31.3 | 31.4 | 31.3 | 0.1 | – |
| Energy at which absorption first reaches 1 per µm (eV) | 3.989 | 4.051 | 3.989 | 0.062 | 2.879 |
| Absorption 0.5 eV above the least direct gap (1/µm) | 4.79 | 6.21 | 4.79 | 1.43 | 3.49 |
| Absorption 1 eV above the least direct gap (1/µm) | 11.25 | 11.71 | 11.24 | 0.46 | 8.41 |
| Ideal solar efficiency of a 500 nm film (%) | 0.06 | 0.04 | 0.06 | 0.02 | 5.56 |
| Ideal solar efficiency of a 2 µm film (%) | 0.13 | 0.10 | 0.13 | 0.03 | 7.12 |
| Solar limit of a perfect absorber with the same gap (%) | 0.61 | 0.61 | 0.60 | 0.00 | 11.57 |
| Reflectance at 589 nm (%) | 7.19 | 7.19 | 7.19 | 0.00 | 8.57 |

The error bar of HSE06's gaps is the 0.0004 eV between its two meshes, and covers the mesh alone.

#### Limits

The least gap is 0.07 eV under the least direct one, and absorption between the two, which needs a phonon, is left out.

The shift rests on HSE06. Another hybrid can give another gap, which the error bars don't cover.

The exciton's radius is too small for the hydrogen model, so its binding is only a rough size.

Local fields differ between the axes, so they can change the birefringence by far more than its error bar here. A self-consistent response to a field includes them, and this spectrum doesn't.



Further known sources of error: the limited number of empty bands.

## Carrier masses of Si4SnPbO12 (F2)

The bands are VASP's, in r²SCAN, with a Hubbard U where the polymorph has one.

The values are those of one ordering, F2-1, which stands for 93% of the polymorph at 300 K. The other orderings are left out, and so is the scattering by disorder.

### The bands

The cell, in Å, is the one relaxed in r²SCAN+rVV10, with 36 atoms. Tensors below are in its Cartesian frame, directions in square brackets are the nearest short multiples of its vectors, within 8°, and k-points are fractions of its reciprocal vectors.

```
    7.4212    -0.0011     0.0081
   -1.9888     7.1586    -0.0057
   -3.3255    -3.1056     8.3280
```

The density was found in r²SCAN without spin–orbit coupling, in VASP, with plane waves to 500 eV on a 4×4×3 mesh. rVV10, which serves the forces, is left out.

VASP printed these iterations, with the energy, its change and the residuals:

```
       N       E                     dE             d eps       ncg     rms          rms(c)
DAV:   1    -0.463386334488E+03   -0.46339E+03   -0.66396E+00 14184   0.254E+01    0.532E+00
DAV:   2    -0.463402588840E+03   -0.16254E-01   -0.89103E-01 15696   0.956E+00    0.496E+00
DAV:   3    -0.463382435064E+03    0.20154E-01   -0.13152E-01 15664   0.430E+00    0.269E+00
DAV:   4    -0.463382639122E+03   -0.20406E-03   -0.23755E-02 15600   0.101E+00    0.461E-01
DAV:   5    -0.463382762704E+03   -0.12358E-03   -0.13985E-03 13840   0.643E-01    0.387E-01
DAV:   6    -0.463382434016E+03    0.32869E-03   -0.16861E-03 13624   0.421E-01    0.122E-01
DAV:   7    -0.463382399139E+03    0.34876E-04   -0.30942E-04  8104   0.992E-02    0.977E-02
DAV:   8    -0.463382405780E+03   -0.66409E-05   -0.17516E-05  6344   0.114E-01
   1 F= -.46338241E+03 E0= -.46338241E+03  d E =-.113159E-45
```

Transport needs the bands' slopes within a few kT of each edge, which a uniform mesh smooths over where a valley is narrow. So the levels were found on a 6×6×6 mesh, and its spacing was then halved, up to three times, wherever a band bends sharply near an edge. That gave 132 distinct k-points, 112 of them on the uniform mesh. 20 valence and 2 conduction bands come within 1.2 eV of the edges, and BoltzTraP2 fitted each by a Fourier series that reaches 92 Å in real space. The density, the levels and the fit took 2652 s on 16 CPUs (Intel Xeon).

These are the levels in eV that VASP returned at those k-points, beginning with the nearest to either edge. V1 is the highest valence level and C1 the lowest conduction level.

| k | V3 | V2 | V1 | C1 | C2 |
| --- | --- | --- | --- | --- | --- |
| (0, 0, 0) | 1.8640 | 2.1525 | 2.1901 | 4.8271 | 5.9502 |
| (0.333, 0.333, −0.333) | 2.0022 | 2.1566 | 2.2730 | 5.3931 | 5.7777 |
| (0.167, 0.333, −0.333) | 1.9638 | 2.1612 | 2.2581 | 5.2763 | 5.8617 |
| (0.333, 0.167, −0.167) | 1.9354 | 2.1629 | 2.2568 | 5.2805 | 5.8338 |
| (0.333, 0.333, −0.167) | 2.0043 | 2.1407 | 2.2546 | 5.3624 | 5.8227 |
| (0.333, 0.333, 0.5) | 2.0164 | 2.1420 | 2.2544 | 5.4273 | 5.7340 |
| (0.5, 0.333, −0.333) | 1.9916 | 2.1606 | 2.2541 | 5.4701 | 5.7114 |
| (0.333, 0.5, 0.5) | 1.9966 | 2.1611 | 2.2533 | 5.4397 | 5.7584 |
| (0.5, 0.167, −0.167) | 1.9781 | 2.1654 | 2.2517 | 5.4009 | 5.7746 |
| (0.167, 0.5, 0.5) | 1.9860 | 2.1643 | 2.2512 | 5.3699 | 5.8474 |
| (0.5, 0.5, 0.5) | 1.9709 | 2.1597 | 2.2504 | 5.4912 | 5.6929 |
| (0, 0, 0.083) | 1.8674 | 2.1450 | 2.1833 | 4.8520 | 5.9434 |
| (0.333, 0.167, −0.333) | 1.9862 | 2.1489 | 2.2464 | 5.3099 | 5.7702 |
| (0.167, 0.333, −0.167) | 1.9817 | 2.1444 | 2.2453 | 5.2361 | 5.9097 |
| (0, 0.5, 0.5) | 1.9759 | 2.1672 | 2.2451 | 5.3396 | 5.8824 |
| (0.5, 0, 0) | 1.9648 | 2.1699 | 2.2440 | 5.3571 | 5.8163 |
| (0, 0.083, 0) | 1.8902 | 2.1500 | 2.1834 | 4.8568 | 5.9517 |
| (0.5, 0.167, −0.333) | 1.9774 | 2.1485 | 2.2414 | 5.4455 | 5.7021 |
| (0.167, 0.5, −0.333) | 1.9924 | 2.1453 | 2.2402 | 5.3372 | 5.8813 |
| (0.083, 0, −0.083) | 1.8843 | 2.1501 | 2.1835 | 4.8604 | 5.9399 |
| (0.167, 0.333, 0.5) | 2.0042 | 2.1500 | 2.2369 | 5.3373 | 5.8229 |
| (0.333, 0.5, −0.333) | 1.9996 | 2.1382 | 2.2365 | 5.3975 | 5.7941 |
| (0.083, 0, 0) | 1.8744 | 2.1579 | 2.1897 | 4.8644 | 5.9444 |
| (0.5, 0.333, 0.5) | 2.0046 | 2.1379 | 2.2360 | 5.4740 | 5.6879 |
| (0.333, 0.167, 0) | 1.9927 | 2.1498 | 2.2358 | 5.3065 | 5.8504 |
| (0.5, 0.333, −0.167) | 2.0137 | 2.1394 | 2.2346 | 5.4218 | 5.7565 |
| (0, 0.083, −0.083) | 1.8797 | 2.1580 | 2.1897 | 4.8668 | 5.9424 |
| (0.5, 0.5, 0.333) | 1.9954 | 2.1335 | 2.2327 | 5.4611 | 5.7151 |
| (0.333, 0.5, 0.333) | 2.0168 | 2.1401 | 2.2324 | 5.4252 | 5.7616 |
| (0, 0.5, 0.333) | 2.0078 | 2.1518 | 2.2320 | 5.3129 | 5.9063 |
| (0.5, 0, 0.167) | 1.9986 | 2.1567 | 2.2318 | 5.3676 | 5.7822 |
| (0.083, −0.083, 0) | 1.9033 | 2.1432 | 2.1882 | 4.8693 | 5.9453 |
| (0.333, −0.333, 0.333) | 1.9876 | 2.1623 | 2.2302 | 5.4078 | 5.7661 |
| (0.5, 0.167, 0) | 2.0202 | 2.1512 | 2.2295 | 5.3628 | 5.8021 |
| (0.167, 0.5, 0.333) | 2.0246 | 2.1509 | 2.2284 | 5.3461 | 5.8570 |
| (0, 0.333, −0.333) | 1.9456 | 2.1700 | 2.2259 | 5.2300 | 5.8870 |
| (0.333, 0, 0) | 1.9393 | 2.1721 | 2.2241 | 5.2253 | 5.8637 |
| (0.083, −0.083, −0.083) | 1.9126 | 2.1196 | 2.1694 | 4.8792 | 5.9437 |
| (0.333, −0.167, 0.167) | 1.9737 | 2.1648 | 2.2212 | 5.3013 | 5.8183 |
| (0.167, 0.167, −0.167) | 1.9049 | 2.1711 | 2.2210 | 5.0690 | 5.9038 |
| (0.167, −0.333, 0.333) | 1.9722 | 2.1658 | 2.2194 | 5.2951 | 5.8470 |
| (0.333, −0.333, 0.167) | 2.0101 | 2.1321 | 2.2131 | 5.3268 | 5.8076 |
| (0.333, 0.333, 0) | 2.0515 | 2.1031 | 2.2102 | 5.3602 | 5.8292 |
| (0.333, 0, 0.167) | 1.9506 | 2.1530 | 2.2099 | 5.3208 | 5.8180 |
| (0, 0.333, −0.167) | 1.9774 | 2.1532 | 2.2095 | 5.1473 | 5.9377 |
| (0, 0.333, 0.5) | 1.9620 | 2.1509 | 2.2091 | 5.3124 | 5.8591 |
| (0.333, 0.333, 0.333) | 2.0628 | 2.1024 | 2.2082 | 5.4210 | 5.7450 |
| (0.333, 0, −0.167) | 1.9740 | 2.1583 | 2.2073 | 5.1786 | 5.8463 |
| (0, 0.083, 0.083) | 1.9001 | 2.1287 | 2.1642 | 4.8938 | 5.9474 |
| (0.333, 0.167, 0.5) | 2.0513 | 2.1147 | 2.2066 | 5.3782 | 5.7111 |
| (0.167, 0.333, 0) | 2.0472 | 2.1079 | 2.2041 | 5.2516 | 5.9240 |
| (0.167, 0.167, −0.333) | 1.9554 | 2.1533 | 2.2036 | 5.1493 | 5.8424 |
| (0.333, −0.333, 0.5) | 1.9625 | 2.1388 | 2.2035 | 5.4065 | 5.7657 |
| (0.167, −0.167, 0.167) | 1.9333 | 2.1549 | 2.2030 | 5.0912 | 5.8887 |
| (0.083, 0.083, −0.083) | 1.8731 | 2.1735 | 2.1844 | 4.8979 | 5.9389 |
| (0.5, 0.167, 0.5) | 2.0392 | 2.1090 | 2.2025 | 5.4472 | 5.6627 |
| (0.167, 0.167, 0) | 1.9447 | 2.1522 | 2.2014 | 5.1046 | 5.9263 |
| (0.167, 0.5, −0.167) | 2.0356 | 2.1072 | 2.2006 | 5.2868 | 5.9189 |
| (0.333, −0.167, 0) | 1.9980 | 2.1397 | 2.2000 | 5.1957 | 5.8571 |
| (0.167, −0.333, 0.167) | 1.9972 | 2.1408 | 2.1990 | 5.1873 | 5.8940 |
| (0.5, 0, 0.333) | 2.0546 | 2.1262 | 2.1986 | 5.4038 | 5.6993 |
| (0.333, −0.167, 0.333) | 1.9589 | 2.1444 | 2.1984 | 5.3927 | 5.7534 |
| (0.167, −0.333, 0.5) | 1.9585 | 2.1437 | 2.1967 | 5.3467 | 5.8363 |
| (0, 0.5, 0.167) | 2.0668 | 2.1136 | 2.1958 | 5.2653 | 5.9489 |
| (0.333, 0.167, 0.167) | 2.0528 | 2.1168 | 2.1951 | 5.3592 | 5.8058 |
| (0.333, 0.5, −0.167) | 2.0144 | 2.0901 | 2.1941 | 5.3491 | 5.8245 |
| (0.167, 0.333, 0.333) | 2.0612 | 2.1161 | 2.1927 | 5.3496 | 5.8394 |
| (0.5, 0.333, 0.333) | 2.0333 | 2.0828 | 2.1917 | 5.4191 | 5.7197 |
| (0, 0.167, −0.167) | 1.8956 | 2.1698 | 2.1916 | 4.9716 | 5.9230 |
| (0.167, 0, 0) | 1.8904 | 2.1699 | 2.1911 | 4.9641 | 5.9270 |
| (0.083, 0.167, −0.083) | 1.9062 | 2.1727 | 2.1910 | 4.9800 | 5.9407 |
| (0.083, 0.083, 0) | 1.8856 | 2.1662 | 2.1786 | 4.9141 | 5.9457 |
| (0.5, 0.167, 0.167) | 2.0695 | 2.1095 | 2.1853 | 5.3520 | 5.7749 |
| (0.5, 0.5, 0.167) | 2.0188 | 2.0831 | 2.1853 | 5.4151 | 5.7457 |
| (0.5, 0.333, 0) | 2.0409 | 2.0932 | 2.1844 | 5.3819 | 5.7727 |
| (0.167, 0.5, 0.167) | 2.0719 | 2.1073 | 2.1843 | 5.2930 | 5.8967 |
| (0, 0.167, −0.083) | 1.9105 | 2.1646 | 2.1842 | 4.9336 | 5.9450 |
| (0, 0.25, −0.083) | 1.9456 | 2.1553 | 2.1834 | 5.0318 | 5.9503 |
| (0.167, −0.167, 0) | 1.9550 | 2.1196 | 2.1822 | 4.9795 | 5.9276 |
| (0.333, 0.5, 0.167) | 2.0445 | 2.0941 | 2.1818 | 5.3728 | 5.7956 |
| (0, 0, 0.167) | 1.8752 | 2.1243 | 2.1629 | 4.9213 | 5.9231 |
| (0.083, 0.167, 0) | 1.9271 | 2.1574 | 2.1744 | 5.0026 | 5.9484 |
| (0.083, −0.167, 0) | 1.9365 | 2.1262 | 2.1742 | 4.9272 | 5.9483 |
| (0.333, 0.333, 0.167) | 2.0539 | 2.1041 | 2.1724 | 5.3856 | 5.7941 |
| (0.167, −0.167, 0.333) | 1.9279 | 2.1350 | 2.1706 | 5.2549 | 5.8221 |
| (0.167, 0, 0.167) | 1.8861 | 2.1436 | 2.1704 | 5.1105 | 5.8882 |
| (0.333, 0, 0.333) | 2.0100 | 2.1150 | 2.1704 | 5.3896 | 5.7345 |
| (0, 0.167, −0.333) | 1.8935 | 2.1433 | 2.1701 | 5.1316 | 5.8582 |
| (0.333, 0.167, 0.333) | 2.0828 | 2.0990 | 2.1668 | 5.4008 | 5.7306 |
| (0.167, 0, −0.167) | 1.9186 | 2.1477 | 2.1659 | 4.9520 | 5.9088 |
| (0, 0.167, 0) | 1.9252 | 2.1466 | 2.1658 | 4.9363 | 5.9557 |
| (0, 0.333, 0.333) | 2.0199 | 2.1098 | 2.1656 | 5.3017 | 5.8927 |
| (0.5, 0, 0.5) | 2.0732 | 2.1228 | 2.1654 | 5.4381 | 5.6416 |
| (0, 0.333, 0) | 2.0251 | 2.1075 | 2.1653 | 5.1436 | 5.9648 |
| (0.333, 0, −0.333) | 2.0231 | 2.1170 | 2.1646 | 5.2273 | 5.7840 |
| (0.167, 0.333, 0.167) | 2.0828 | 2.0959 | 2.1631 | 5.3045 | 5.8921 |
| (0.167, 0.5, 0) | 2.0544 | 2.0982 | 2.1613 | 5.2659 | 5.9254 |
| (0.5, 0.167, 0.333) | 2.0696 | 2.0935 | 2.1608 | 5.3870 | 5.7126 |
| (0, 0.5, 0) | 2.0826 | 2.1116 | 2.1593 | 5.2437 | 5.9683 |
| (0.333, −0.333, 0) | 2.0253 | 2.0751 | 2.1593 | 5.2550 | 5.8385 |
| (0, 0.25, 0) | 1.9609 | 2.1323 | 2.1591 | 5.0414 | 5.9606 |
| (0.167, 0.167, 0.5) | 2.0130 | 2.1090 | 2.1569 | 5.2780 | 5.7893 |
| (0.167, 0.167, 0.167) | 2.0037 | 2.1073 | 2.1565 | 5.2178 | 5.8891 |
| (0.083, −0.25, 0) | 1.9724 | 2.1126 | 2.1562 | 5.0198 | 5.9522 |
| (0.333, −0.333, −0.333) | 1.9951 | 2.0799 | 2.1556 | 5.3228 | 5.8087 |
| (0.083, −0.167, −0.083) | 1.9460 | 2.0928 | 2.1458 | 4.9477 | 5.9488 |
| (0.333, 0.5, 0) | 1.9968 | 2.0950 | 2.1514 | 5.3381 | 5.8238 |
| (0.5, 0.333, 0.167) | 2.0068 | 2.0942 | 2.1483 | 5.3781 | 5.7569 |
| (0.167, −0.333, 0) | 2.0244 | 2.0760 | 2.1478 | 5.1340 | 5.9281 |
| (0.333, −0.167, −0.167) | 2.0309 | 2.0760 | 2.1452 | 5.1643 | 5.8502 |
| (0.333, −0.167, 0.5) | 1.9836 | 2.0951 | 2.1437 | 5.3572 | 5.7494 |
| (0.167, −0.333, −0.333) | 1.9800 | 2.0954 | 2.1419 | 5.2808 | 5.8824 |
| (0.5, 0.5, 0) | 1.9698 | 2.0997 | 2.1395 | 5.3960 | 5.7569 |
| (0, 0.167, 0.083) | 1.9396 | 2.1190 | 2.1382 | 4.9782 | 5.9529 |
| (0.333, 0, 0.5) | 2.0578 | 2.0905 | 2.1302 | 5.3407 | 5.7199 |
| (0.083, −0.25, −0.083) | 1.9816 | 2.0766 | 2.1256 | 5.0448 | 5.9535 |
| (0, 0.333, 0.167) | 2.0651 | 2.0808 | 2.1235 | 5.2170 | 5.9463 |
| (0.333, −0.333, −0.167) | 1.9888 | 2.0687 | 2.1215 | 5.2528 | 5.8398 |
| (0.167, 0.167, 0.333) | 2.0447 | 2.0756 | 2.1202 | 5.3108 | 5.8136 |
| (0.167, −0.167, −0.167) | 1.9716 | 2.0414 | 2.1189 | 5.0113 | 5.9205 |
| (0.167, 0, 0.333) | 1.9285 | 2.0871 | 2.1148 | 5.2673 | 5.8061 |
| (0, 0.167, 0.5) | 1.9375 | 2.0846 | 2.1120 | 5.2670 | 5.8149 |
| (0.167, −0.333, −0.167) | 2.0103 | 2.0546 | 2.1082 | 5.1782 | 5.9251 |
| (0.167, 0, −0.333) | 1.9580 | 2.0893 | 2.1047 | 5.0887 | 5.8475 |
| (0, 0.167, 0.167) | 1.9573 | 2.0873 | 2.1044 | 5.0495 | 5.9355 |
| (0.333, −0.167, −0.333) | 2.0389 | 2.0484 | 2.1006 | 5.2363 | 5.8055 |
| (0.167, −0.167, 0.5) | 1.9239 | 2.0756 | 2.0985 | 5.2955 | 5.8044 |
| (0, 0, 0.333) | 1.9071 | 2.0635 | 2.0908 | 5.1269 | 5.8499 |
| (0.167, 0, 0.5) | 1.9771 | 2.0482 | 2.0622 | 5.2592 | 5.7821 |
| (0, 0.167, 0.333) | 1.9817 | 2.0468 | 2.0564 | 5.2143 | 5.8652 |
| (0.167, −0.167, −0.333) | 1.9659 | 2.0216 | 2.0523 | 5.1597 | 5.8679 |
| (0, 0, 0.5) | 1.9374 | 2.0203 | 2.0296 | 5.2490 | 5.7936 |

BoltzTraP2 returned 2.2734 eV for the valence band's top and 4.8271 eV for the conduction band's bottom. Their difference is a gap of 2.554 eV, against 2.557 eV in the run that relaxed the cell, which had rVV10 and other settings. A semilocal gap is too narrow, and a hybrid functional widens it by mixing in exact exchange. In separate runs in our DFT code, the dielectric-dependent hybrid of r²SCAN made this state's gap 2.182 eV wider than r²SCAN did, so for transport the two sides were moved that much further apart. That matters only for carriers that heat excites across it, and leaves the masses as they are.

A series can swing between its points, so 40 further k-points beside the edges were calculated and kept out of the fit:

| k | V1 calculated | V1 fitted | C1 calculated | C1 fitted |
| --- | --- | --- | --- | --- |
| (0.005, −0.012, −0.012) | 2.1896 | 2.1896 | 4.8282 | 4.8282 |
| (−0.026, −0.009, 0.045) | 2.1887 | 2.1888 | 4.8336 | 4.8335 |
| (−0.016, 0.032, −0.031) | 2.1905 | 2.1906 | 4.8347 | 4.8346 |
| (−0.068, 0.059, 0.106) | 2.1678 | 2.1675 | 4.8752 | 4.8752 |
| (0.005, −0.012, 0.155) | 2.1699 | 2.1700 | 4.9090 | 4.9089 |
| (−0.026, −0.009, 0.212) | 2.1506 | 2.1496 | 4.9545 | 4.9547 |
| (−0.016, 0.032, 0.136) | 2.1637 | 2.1636 | 4.8945 | 4.8946 |
| (−0.068, 0.059, 0.273) | 2.0980 | 2.0915 | 5.0370 | 5.0378 |
| (0.005, 0.155, −0.012) | 2.1711 | 2.1709 | 4.9222 | 4.9222 |
| (−0.026, 0.158, 0.045) | 2.1567 | 2.1558 | 4.9315 | 4.9315 |
| (−0.016, 0.199, −0.031) | 2.1699 | 2.1701 | 4.9623 | 4.9623 |
| (−0.068, 0.226, 0.106) | 2.1199 | 2.1192 | 5.0308 | 5.0309 |
| (0.171, −0.012, −0.012) | 2.1915 | 2.1914 | 4.9598 | 4.9598 |
| (0.14, −0.009, 0.045) | 2.1895 | 2.1887 | 4.9520 | 4.9520 |
| (0.15, 0.032, −0.031) | 2.1879 | 2.1889 | 4.9439 | 4.9440 |
| (0.099, 0.059, 0.106) | 2.1637 | 2.1639 | 4.9894 | 4.9893 |
| (0.171, −0.012, −0.179) | 2.1602 | 2.1594 | 4.9601 | 4.9599 |
| (0.14, −0.009, −0.122) | 2.1754 | 2.1741 | 4.9104 | 4.9107 |
| (0.15, 0.032, −0.198) | 2.1630 | 2.1657 | 4.9627 | 4.9628 |
| (0.099, 0.059, −0.061) | 2.1852 | 2.1847 | 4.8936 | 4.8937 |
| (0.171, 0.322, −0.345) | 2.2568 | 2.2569 | 5.2757 | 5.2758 |
| (0.14, 0.325, −0.288) | 2.2521 | 2.2521 | 5.2381 | 5.2380 |
| (0.15, 0.365, −0.364) | 2.2578 | 2.2576 | 5.2988 | 5.2989 |
| (0.099, 0.392, −0.227) | 2.2410 | 2.2411 | 5.2494 | 5.2494 |
| (0.338, 0.155, −0.179) | 2.2556 | 2.2554 | 5.2785 | 5.2787 |
| (0.307, 0.158, −0.122) | 2.2497 | 2.2499 | 5.2452 | 5.2446 |
| (0.317, 0.199, −0.198) | 2.2612 | 2.2616 | 5.2840 | 5.2836 |
| (0.265, 0.226, −0.061) | 2.2403 | 2.2422 | 5.2556 | 5.2552 |
| (0.338, 0.322, 0.488) | 2.2499 | 2.2501 | 5.4289 | 5.4283 |
| (0.307, 0.325, −0.455) | 2.2614 | 2.2613 | 5.4009 | 5.4021 |
| (0.317, 0.365, 0.469) | 2.2519 | 2.2518 | 5.4269 | 5.4274 |
| (0.265, 0.392, −0.394) | 2.2694 | 2.2688 | 5.3800 | 5.3806 |
| (0.338, 0.322, −0.345) | 2.2728 | 2.2729 | 5.3957 | 5.3959 |
| (0.307, 0.325, −0.288) | 2.2723 | 2.2725 | 5.3602 | 5.3596 |
| (0.317, 0.365, −0.364) | 2.2720 | 2.2717 | 5.3981 | 5.3982 |
| (0.265, 0.392, −0.227) | 2.2554 | 2.2565 | 5.3403 | 5.3390 |
| (0.338, 0.322, −0.179) | 2.2589 | 2.2587 | 5.3639 | 5.3641 |
| (0.307, 0.325, −0.122) | 2.2473 | 2.2479 | 5.3388 | 5.3385 |
| (0.317, 0.365, −0.198) | 2.2549 | 2.2551 | 5.3625 | 5.3621 |
| (0.265, 0.392, −0.061) | 2.2136 | 2.2125 | 5.3247 | 5.3243 |

Over all the bands, weighted by how near each level is to its edge, the root mean square miss is 1.7 meV. The series doesn't overshoot the calculated edges.

### Valleys and band edges

A valley is a minimum of a band's distance from the gap. Minima with a barrier of under 15 meV between them count as one valley, which is placed at a point of symmetry if it holds one, and its depth is that of its lowest point. These lie within 0.3 eV of their edge. Copies are those that symmetry makes, less any that are joined in that way, and more copies or bands hold more carriers at the same energy.

| Carriers | k | Depth (eV) | Copies | Bands |
| --- | --- | --- | --- | --- |
| holes | (0.317, 0.317, −0.312) | 0.000 | 2 | 1 |
| holes | (0, 0.5, 0) | 0.185 | 1 | 1 |
| holes | (0.5, 0, 0.5) | 0.261 | 1 | 1 |
| electrons | (0, 0, 0) | 0.000 | 1 | 1 |

The highest valence band is 0.24 eV wide among the calculated points, and the lowest conduction band 0.66 eV.

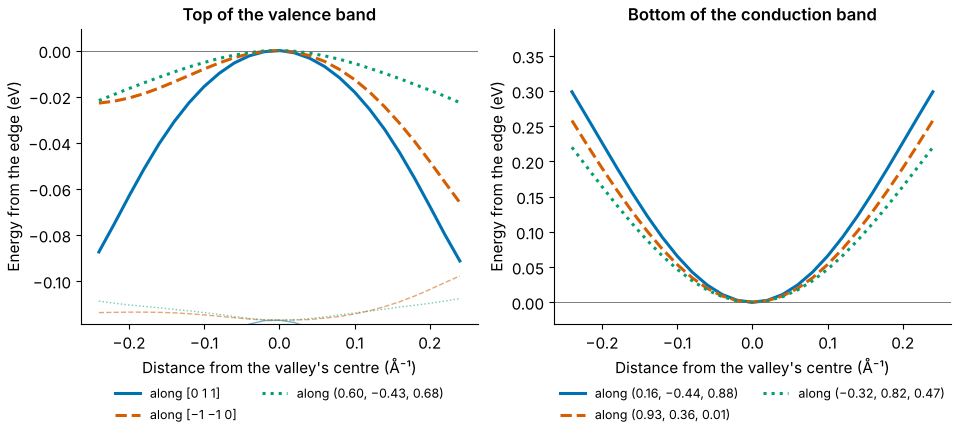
The interpolated bands of Si4SnPbO12 (F2) near each edge, in r²SCAN, along the three principal axes of that side's conductivity. Thick lines are the band at the edge, and thin ones any of the next three that come into view. The two panels have their own scales.

The band at the holes' edge, in eV from that edge, through k = (0.317, 0.317, −0.312):

| Distance (Å⁻¹) | Along [0 1 1] | Along [−1 −1 0] | Along (0.60, −0.43, 0.68) |
| --- | --- | --- | --- |
| −0.24 | −0.0874 | −0.0228 | −0.0217 |
| −0.22 | −0.0755 | −0.0220 | −0.0191 |
| −0.20 | −0.0632 | −0.0206 | −0.0165 |
| −0.18 | −0.0514 | −0.0187 | −0.0140 |
| −0.16 | −0.0405 | −0.0163 | −0.0116 |
| −0.14 | −0.0309 | −0.0136 | −0.0093 |
| −0.12 | −0.0226 | −0.0108 | −0.0071 |
| −0.10 | −0.0156 | −0.0080 | −0.0052 |
| −0.08 | −0.0099 | −0.0054 | −0.0034 |
| −0.06 | −0.0054 | −0.0031 | −0.0020 |
| −0.04 | −0.0023 | −0.0014 | −0.0009 |
| −0.02 | −0.0005 | −0.0003 | −0.0002 |
| 0.00 | 0.0000 | 0.0000 | 0.0000 |
| 0.02 | −0.0010 | −0.0006 | −0.0003 |
| 0.04 | −0.0033 | −0.0022 | −0.0011 |
| 0.06 | −0.0069 | −0.0047 | −0.0023 |
| 0.08 | −0.0118 | −0.0082 | −0.0038 |
| 0.10 | −0.0180 | −0.0126 | −0.0056 |
| 0.12 | −0.0255 | −0.0180 | −0.0077 |
| 0.14 | −0.0342 | −0.0244 | −0.0099 |
| 0.16 | −0.0443 | −0.0316 | −0.0122 |
| 0.18 | −0.0555 | −0.0395 | −0.0147 |
| 0.20 | −0.0675 | −0.0481 | −0.0172 |
| 0.22 | −0.0798 | −0.0571 | −0.0198 |
| 0.24 | −0.0913 | −0.0660 | −0.0226 |

Its rise is its mean move away from the gap at ±0.04 Å⁻¹, and a parabola has m/mₑ = 3.81 eV Å² × k² over that rise. These masses are the fitted series' at this one point, and the next section's average over all the warm carriers. A rise that is smaller than the fit's miss of 1.7 meV gives only a rough one.

| Along | Rise (meV) | Mass (mₑ) |
| --- | --- | --- |
| [0 1 1] | 2.80 | 2.2 |
| [−1 −1 0] | 1.80 | 3.4 |
| (0.60, −0.43, 0.68) | 1.00 | 6.1 |

The band at the electrons' edge, in eV from that edge, through k = (0, 0, 0):

| Distance (Å⁻¹) | Along (0.16, −0.44, 0.88) | Along (0.93, 0.36, 0.01) | Along (−0.32, 0.82, 0.47) |
| --- | --- | --- | --- |
| −0.24 | 0.2989 | 0.2581 | 0.2201 |
| −0.22 | 0.2630 | 0.2238 | 0.1920 |
| −0.20 | 0.2267 | 0.1906 | 0.1643 |
| −0.18 | 0.1906 | 0.1589 | 0.1374 |
| −0.16 | 0.1557 | 0.1289 | 0.1118 |
| −0.14 | 0.1227 | 0.1011 | 0.0879 |
| −0.12 | 0.0925 | 0.0758 | 0.0661 |
| −0.10 | 0.0656 | 0.0535 | 0.0468 |
| −0.08 | 0.0427 | 0.0346 | 0.0304 |
| −0.06 | 0.0244 | 0.0196 | 0.0173 |
| −0.04 | 0.0109 | 0.0088 | 0.0078 |
| −0.02 | 0.0027 | 0.0022 | 0.0019 |
| 0.00 | 0.0000 | 0.0000 | 0.0000 |
| 0.02 | 0.0027 | 0.0022 | 0.0019 |
| 0.04 | 0.0109 | 0.0088 | 0.0078 |
| 0.06 | 0.0244 | 0.0196 | 0.0173 |
| 0.08 | 0.0427 | 0.0346 | 0.0304 |
| 0.10 | 0.0656 | 0.0535 | 0.0468 |
| 0.12 | 0.0925 | 0.0758 | 0.0661 |
| 0.14 | 0.1227 | 0.1011 | 0.0879 |
| 0.16 | 0.1557 | 0.1289 | 0.1118 |
| 0.18 | 0.1906 | 0.1589 | 0.1374 |
| 0.20 | 0.2267 | 0.1906 | 0.1643 |
| 0.22 | 0.2630 | 0.2238 | 0.1920 |
| 0.24 | 0.2989 | 0.2581 | 0.2201 |

Its rises and masses are found in the same way.

| Along | Rise (meV) | Mass (mₑ) |
| --- | --- | --- |
| (0.16, −0.44, 0.88) | 10.90 | 0.56 |
| (0.93, 0.36, 0.01) | 8.80 | 0.69 |
| (−0.32, 0.82, 0.47) | 7.80 | 0.78 |

### Effective masses

The mass that counts for conduction averages over every valley and band that the carriers occupy. With one time τ between collisions, σ = ne²τ/m, so the calculated σ/τ and n give the tensor 1/m without any knowledge of τ.

For holes at 300 K, BoltzTraP2 returned these densities and conductivities, with σ/τ in 10¹⁶ S/(m s):

| Fermi level into the band (eV) | Holes per cm³ | xx | xy | xz | yy | yz | zz |
| --- | --- | --- | --- | --- | --- | --- | --- |
| −0.280 | 1.06×10¹⁶ | 0.0053 | −0.0012 | −0.0043 | 0.0046 | 0.0032 | 0.0071 |
| −0.260 | 2.29×10¹⁶ | 0.0114 | −0.0027 | −0.0094 | 0.0100 | 0.0070 | 0.0155 |
| −0.240 | 4.96×10¹⁶ | 0.0248 | −0.0058 | −0.0203 | 0.0218 | 0.0152 | 0.0335 |
| −0.220 | 1.08×10¹⁷ | 0.0538 | −0.0126 | −0.0440 | 0.0472 | 0.0329 | 0.0726 |
| −0.200 | 2.33×10¹⁷ | 0.1166 | −0.0272 | −0.0954 | 0.1022 | 0.0714 | 0.1574 |
| −0.180 | 5.05×10¹⁷ | 0.2526 | −0.0591 | −0.2067 | 0.2216 | 0.1547 | 0.3411 |
| −0.160 | 1.10×10¹⁸ | 0.5473 | −0.1280 | −0.4478 | 0.4801 | 0.3352 | 0.7391 |
| −0.140 | 2.37×10¹⁸ | 1.1852 | −0.2772 | −0.9699 | 1.0395 | 0.7260 | 1.6007 |
| −0.120 | 5.13×10¹⁸ | 2.5637 | −0.5999 | −2.0987 | 2.2482 | 1.5711 | 3.4631 |
| −0.100 | 1.11×10¹⁹ | 5.5318 | −1.2962 | −4.5317 | 4.8499 | 3.3927 | 7.4758 |
| −0.080 | 2.38×10¹⁹ | 11.8738 | −2.7903 | −9.7423 | 10.4049 | 7.2950 | 16.0623 |
| −0.060 | 5.08×10¹⁹ | 25.2096 | −5.9598 | −20.7520 | 22.0672 | 15.5451 | 34.1728 |

Between those rows, the 1.0×10¹⁷ holes per cm³ of a net doping of 10¹⁷ have this σ/τ, in the same unit:

```
    0.049991    -0.011685    -0.040898
   -0.011685     0.043848     0.030613
   -0.040898     0.030613     0.067502
```

Dividing by ne²/mₑ = 0.2818, also in that unit, gives 1/m in 1/mₑ:

```
    0.17740    -0.04147    -0.14513
   -0.04147     0.15560     0.10864
   -0.14513     0.10864     0.23954
```

Its principal masses are 2.5 along [0 1 1], 8.1 along [1 1 0] and 24 along (0.60, −0.43, 0.68). The conductivity mass of grains side by side is their harmonic mean, 5.24 mₑ. The Fermi level lies 0.222 eV from the edge, inside the gap, where one parabolic band of free electrons would hold 4.70×10¹⁵ per cm³. The density-of-states mass is therefore (1.00×10¹⁷/4.70×10¹⁵)^(2/3) = 7.68 mₑ.

With four different tenths of the k-points left out of the fit, though never the two at the edges, the conductivity mass is 5.220, 5.171, 5.217 and 5.213. Its largest change, 0.069 mₑ, is taken as the error from the sampling.

For electrons at 300 K, BoltzTraP2 returned these densities and conductivities, with σ/τ in 10¹⁶ S/(m s):

| Fermi level into the band (eV) | Electrons per cm³ | xx | xy | xz | yy | yz | zz |
| --- | --- | --- | --- | --- | --- | --- | --- |
| −0.180 | 1.40×10¹⁶ | 0.0516 | 0.0010 | 0.0029 | 0.0496 | −0.0077 | 0.0600 |
| −0.160 | 3.04×10¹⁶ | 0.1119 | 0.0022 | 0.0063 | 0.1075 | −0.0166 | 0.1301 |
| −0.140 | 6.59×10¹⁶ | 0.2423 | 0.0047 | 0.0136 | 0.2328 | −0.0359 | 0.2817 |
| −0.120 | 1.43×10¹⁷ | 0.5243 | 0.0101 | 0.0294 | 0.5037 | −0.0778 | 0.6095 |
| −0.100 | 3.08×10¹⁷ | 1.1320 | 0.0218 | 0.0634 | 1.0875 | −0.1679 | 1.3159 |
| −0.080 | 6.62×10¹⁷ | 2.4330 | 0.0469 | 0.1361 | 2.3371 | −0.3610 | 2.8281 |
| −0.060 | 1.41×10¹⁸ | 5.1798 | 0.1000 | 0.2896 | 4.9749 | −0.7690 | 6.0207 |
| −0.040 | 2.95×10¹⁸ | 10.8211 | 0.2097 | 0.6038 | 10.3893 | −1.6083 | 12.5765 |
| −0.020 | 5.98×10¹⁸ | 21.8308 | 0.4263 | 1.2141 | 20.9452 | −3.2514 | 25.3671 |
| 0.000 | 1.15×10¹⁹ | 41.6192 | 0.8235 | 2.3010 | 39.8814 | −6.2223 | 48.3438 |
| +0.020 | 2.05×10¹⁹ | 73.4893 | 1.4847 | 4.0256 | 70.2838 | −11.0558 | 85.3172 |
| +0.040 | 3.37×10¹⁹ | 119.1550 | 2.4773 | 6.4406 | 113.6540 | −18.0896 | 138.2410 |
| +0.060 | 5.15×10¹⁹ | 178.3140 | 3.8414 | 9.4690 | 169.5200 | −27.3934 | 206.7370 |
| +0.080 | 7.39×10¹⁹ | 249.4870 | 5.6000 | 12.9588 | 236.2320 | −38.8659 | 289.0330 |

Between those rows, the 1.0×10¹⁷ electrons per cm³ of a net doping of 10¹⁷ have this σ/τ, in the same unit:

```
    0.3680     0.0071     0.0206
    0.0071     0.3535    -0.0546
    0.0206    -0.0546     0.4277
```

Dividing by ne²/mₑ = 0.2818, also in that unit, gives 1/m in 1/mₑ:

```
    1.306     0.025     0.073
    0.025     1.254    -0.194
    0.073    -0.194     1.518
```

Its principal masses are 0.61 along (0.16, −0.44, 0.88), 0.76 along (0.93, 0.36, 0.01) and 0.88 along (−0.32, 0.82, 0.47). The conductivity mass of grains side by side is their harmonic mean, 0.736 mₑ. The Fermi level lies 0.129 eV from the edge, inside the gap, where one parabolic band of free electrons would hold 1.69×10¹⁷ per cm³. The density-of-states mass is therefore (1.00×10¹⁷/1.69×10¹⁷)^(2/3) = 0.704 mₑ.

With four different tenths of the k-points left out of the fit, though never the two at the edges, the conductivity mass is 0.7357, 0.7357, 0.7339 and 0.7379. Its largest change, 0.0023 mₑ, is taken as the error from the sampling. BoltzTraP2's four fits and sums, for both carriers, took 23 s on 4 CPUs (Intel Xeon @ 2.80GHz).

Hotter carriers reach further from the edge, where a band is no longer a parabola and other valleys begin:

| Carriers | T (K) | Lightest | Middle | Heaviest | Conductivity mass | Density-of-states mass |
| --- | --- | --- | --- | --- | --- | --- |
| holes | 300 | 2.46 | 8.09 | 23.5 | 5.24 | 7.68 |
| holes | 600 | 3.40 | 13.2 | over 30 | 7.65 | 7.72 |
| holes | 900 | 4.59 | 17.8 | over 30 | 10.3 | 7.51 |
| electrons | 300 | 0.614 | 0.760 | 0.883 | 0.736 | 0.704 |
| electrons | 600 | 0.705 | 0.864 | 1.04 | 0.848 | 0.755 |
| electrons | 900 | 0.862 | 1.02 | 1.31 | 1.03 | 0.829 |

### The undoped crystal

A band holds carriers as N = 2(m kT/2πħ²)^(3/2) levels at its edge would, with m the density-of-states mass above. Heat then excites nᵢ = √(N_c N_v) exp(−E_g/2kT) of each kind. The gap is 2.554 + 2.182 = 4.736 eV, with the correction from the dielectric-dependent hybrid of r²SCAN, and is kept at its value for atoms at rest. Hybrids differ in how much exact exchange they mix in, and so in the gap. In the calculation of this polymorph's optics, HSE06 widens it by 3.685 − 2.553 = 1.132 eV. That would multiply nᵢ at 300 K by exp((2.182 − 1.132) eV/2kT), which is about 6.6×10⁸, and shows how uncertain nᵢ is.

| T (K) | N_c (per cm³) | N_v (per cm³) | E_g/2kT | nᵢ (per cm³) | Fermi level above the valence top (eV) |
| --- | --- | --- | --- | --- | --- |
| 300 | 1.48×10¹⁹ | 5.34×10²⁰ | 91.59 | 1.48×10⁻²⁰ | 2.414 |
| 600 | 4.66×10¹⁹ | 1.52×10²¹ | 45.80 | 3.44 | 2.458 |
| 900 | 9.84×10¹⁹ | 2.69×10²¹ | 30.53 | 2.83×10⁷ | 2.496 |

### The Hall effect

With one kind of carrier alone, a Hall measurement gives n/r in place of the carriers' density n. With one time between collisions, the factor r is 1 for a single parabolic band, and departs from it where bands are warped or where light and heavy carriers conduct together. The sums were taken on a mesh of 75×75×63. For each carrier, S is the sum of v²(−∂f/∂E) along an axis, in 1/mₑ, and A is that of the slopes times the band's curvature in the plane of two axes, in 1/mₑ². For a field along axis 3, r₃ = A₁₂/(S₁S₂), and likewise for the others. None is given where the carriers would have to move along an axis with a mass over 3, since they would hop. A time that changes with energy would raise r. The fit and these sums took 22 s on 16 CPUs (Intel Xeon).

For electrons, axes 1, 2 and 3 lie along (0.17, −0.44, 0.88), [2 1 0] and (−0.32, 0.82, 0.47).

| T (K) | Per cm³ | S₁ | S₂ | S₃ | A₂₃ | A₁₃ | A₁₂ | r₁ | r₂ | r₃ |
| --- | --- | --- | --- | --- | --- | --- | --- | --- | --- | --- |
| 300 | 10¹⁷ | 1.630 | 1.316 | 1.133 | 1.500 | 1.858 | 2.155 | 1.01 | 1.01 | 1.00 |
| 300 | 10¹⁹ | 1.609 | 1.300 | 1.116 | 1.460 | 1.807 | 2.103 | 1.01 | 1.01 | 1.01 |
| 300 | 10²⁰ | 1.453 | 1.176 | 0.9867 | 1.170 | 1.447 | 1.721 | 1.01 | 1.01 | 1.01 |
| 600 | 10¹⁷ | 1.419 | 1.157 | 0.9634 | 1.155 | 1.423 | 1.693 | 1.04 | 1.04 | 1.03 |
| 600 | 10¹⁹ | 1.405 | 1.147 | 0.9520 | 1.132 | 1.394 | 1.662 | 1.04 | 1.04 | 1.03 |
| 600 | 10²⁰ | 1.288 | 1.060 | 0.8592 | 0.9531 | 1.168 | 1.421 | 1.05 | 1.06 | 1.04 |
| 900 | 10¹⁷ | 1.159 | 0.9753 | 0.7698 | 0.8455 | 1.030 | 1.261 | 1.13 | 1.15 | 1.12 |
| 900 | 10¹⁹ | 1.148 | 0.9677 | 0.7617 | 0.8317 | 1.012 | 1.242 | 1.13 | 1.16 | 1.12 |
| 900 | 10²⁰ | 1.057 | 0.9038 | 0.6934 | 0.7207 | 0.8712 | 1.087 | 1.15 | 1.19 | 1.14 |

### Limits

A mass's error bar is its largest change when a tenth of the k-points is left out of the fit. That covers the sampling alone, and not the functional or the model. No Boltzmann mobility is given for holes. The holes' conductivity mass is over 3 electron masses, so they would go only about an atomic spacing between collisions, and band transport doesn't describe them. No Boltzmann mobility is given for electrons. It would need the static permittivity and the elastic constants of this cell from DFT. Whether the crystal can be doped is a question for its defects.
